# Simulated properties of SbWS4F, polymorph S35

The nominal charges in SbWS4F are Sb +3, W +6, S -2 and F -1. A structure search gave the polymorphs and their orderings their names. “The learned potential” is the interatomic potential of that search. These logs supplement a report on the compound, whose other calculations supply the inputs that aren't derived here.

S35, an ordered state, as partly relaxed in r²SCAN+rVV10 with no U, in fractional coordinates:
P1; a 5.467, b 9.462, c 18.247, α 88.2, β 85.1, γ 89.4
Sb 0.499 0.663 0.481
Sb 0.010 0.382 0.640
Sb 0.654 0.281 0.379
Sb 0.117 0.516 0.275
Sb 0.538 0.145 0.745
Sb 0.071 0.992 0.540
W 0.995 0.988 0.011
W 0.496 0.488 0.010
W 0.996 0.321 0.010
W 0.496 0.821 0.010
W 0.996 0.655 0.010
W 0.495 0.155 0.011
S 0.239 0.757 0.307
S 0.531 0.415 0.269
S 0.805 0.670 0.762
S 0.812 0.989 0.262
S 0.972 0.455 0.404
S 0.132 0.259 0.752
S 0.980 0.165 0.298
S 0.394 0.913 0.706
S 0.804 0.151 0.097
S 0.305 0.983 0.098
S 0.353 0.994 0.925
S 0.854 0.828 0.924
S 0.805 0.484 0.096
S 0.355 0.326 0.924
S 0.665 0.494 0.717
S 0.883 0.828 0.334
S 0.696 0.207 0.617
S 0.751 0.833 0.689
S 0.304 0.317 0.097
S 0.804 0.815 0.097
S 0.853 0.159 0.925
S 0.354 0.660 0.924
S 0.305 0.649 0.096
S 0.855 0.493 0.923
F 0.778 0.760 0.514
F 0.587 0.492 0.534
F 0.293 0.709 0.569
F 0.870 0.057 0.464
F 0.234 0.173 0.533
F 0.321 0.921 0.465
Sb has 3 S/F at 1.93–2.50 Å; W has 6 S at 2.39–2.41 Å; S–S contacts of 2.04–2.09 Å.
By those neighbours, the Sb polyhedra share corners with one another and form isolated groups and chains; the W polyhedra share edges with one another and form sheets. All the bonds between cations and anions together form isolated groups, chains and sheets.

A calculation below may use another cell or other axes, or relax the structure again.

## Thermal expansion and heat capacity of polymorph S35

The phonons here are calculated in the learned interatomic potential that was used for the structure search.

A harmonic crystal doesn't expand. A real one does because its frequencies change with strain, so that straining it can lower the phonons' free energy at the cost of some elastic energy. Two routes are taken. The first expands to first order about the static structure, which gives every direction. The second finds the least of the free energy over several volumes, which also gives the bulk modulus against temperature, but it keeps the static shape of the cell at each volume. Neither includes the change of frequency that the phonons' own amplitudes bring.

### Polymorph S35

The structure (P1, 42 atoms) was taken from DFT and relaxed again in the learned potential, since phonons need a structure at rest in the forces that are used. Its volume went from 22.382 to 22.233 Å³ per atom, a change of −0.7%, and the furthest that an atom moved within the cell was 0.209 Å. The conventional cell is then a = 5.435, b = 9.412 and c = 18.333 Å, with α = 88.0°, β = 85.1° and γ = 89.3°.

The force constants come from moving each of the 42 atoms of the primitive cell by ±0.02 Å along three axes, in a supercell of 252 atoms whose shortest repeat is 18.7 Å. On a mesh of 14×8×4 wave vectors, which avoids Γ, the frequencies reach 18.83 THz and average 7.41 THz. As interpolated, the lowest is imaginary, at 0.06i THz, and the 0.01% of the modes that are imaginary or under 0.1 THz are left out of every sum.

The softest interpolated modes were calculated again in supercells that hold their wave vectors, which are given in the conventional cell's reciprocal axes.

| q | Atoms in the supercell | Lowest mode as interpolated (THz) | Calculated directly (THz) |
| --- | --- | --- | --- |
| (−1/11, 1/11, −1/11) | 462 | 0.10i | 0.19 |
| (1/8, 1/8, 3/8) | 336 | 0.11i | 0.31 |

The mesh's modes are spread as follows, per atom of the crystal. Each mode is divided among the elements by their shares of its kinetic energy.

| Frequency (THz) | All | F | S | Sb | W |
| --- | --- | --- | --- | --- | --- |
| 0.00 to 0.63 | 0.0388 | 0.0065 | 0.0087 | 0.0199 | 0.0037 |
| 0.63 to 1.26 | 0.1571 | 0.0267 | 0.0420 | 0.0796 | 0.0088 |
| 1.26 to 1.88 | 0.2028 | 0.0324 | 0.0723 | 0.0837 | 0.0144 |
| 1.88 to 2.51 | 0.1666 | 0.0303 | 0.0722 | 0.0467 | 0.0173 |
| 2.51 to 3.14 | 0.1591 | 0.0352 | 0.0620 | 0.0359 | 0.0260 |
| 3.14 to 3.77 | 0.1913 | 0.0233 | 0.0826 | 0.0465 | 0.0389 |
| 3.77 to 4.39 | 0.1971 | 0.0165 | 0.0698 | 0.0268 | 0.0840 |
| 4.39 to 5.02 | 0.1384 | 0.0041 | 0.0468 | 0.0073 | 0.0802 |
| 5.02 to 5.65 | 0.0770 | 0.0000 | 0.0112 | 0.0000 | 0.0657 |
| 5.65 to 6.28 | 0.0344 | 0.0265 | 0.0016 | 0.0021 | 0.0042 |
| 6.28 to 6.90 | 0.0944 | 0.0433 | 0.0468 | 0.0042 | 0.0000 |
| 6.90 to 7.53 | 0.0668 | 0.0184 | 0.0457 | 0.0026 | 0.0000 |
| 7.53 to 8.16 | 0.0238 | 0.0192 | 0.0007 | 0.0039 | 0.0000 |
| 8.16 to 8.79 | 0.0714 | 0.0213 | 0.0388 | 0.0113 | 0.0000 |
| 8.79 to 9.41 | 0.0646 | 0.0004 | 0.0582 | 0.0059 | 0.0001 |
| 9.41 to 10.04 | 0.1973 | 0.0010 | 0.1774 | 0.0179 | 0.0009 |
| 10.04 to 10.67 | 0.1773 | 0.0002 | 0.1584 | 0.0077 | 0.0110 |
| 10.67 to 11.30 | 0.3776 | 0.0002 | 0.3350 | 0.0066 | 0.0358 |
| 11.30 to 11.92 | 0.0914 | 0.0000 | 0.0763 | 0.0000 | 0.0151 |
| 11.92 to 12.55 | 0.1327 | 0.0000 | 0.1175 | 0.0000 | 0.0151 |
| 12.55 to 13.18 | 0.0476 | 0.0000 | 0.0422 | 0.0000 | 0.0054 |
| 13.18 to 13.81 | 0.0544 | 0.0000 | 0.0526 | 0.0000 | 0.0017 |
| 13.81 to 14.44 | 0.0893 | 0.0001 | 0.0890 | 0.0001 | 0.0000 |
| 14.44 to 15.06 | 0.0060 | 0.0000 | 0.0059 | 0.0000 | 0.0000 |
| 15.06 to 15.69 | 0.0238 | 0.0204 | 0.0002 | 0.0032 | 0.0000 |
| 16.32 to 16.95 | 0.0238 | 0.0204 | 0.0000 | 0.0033 | 0.0000 |
| 16.95 to 17.57 | 0.0476 | 0.0410 | 0.0001 | 0.0065 | 0.0000 |
| 17.57 to 18.20 | 0.0145 | 0.0125 | 0.0000 | 0.0020 | 0.0000 |
| 18.20 to 18.83 | 0.0332 | 0.0285 | 0.0001 | 0.0045 | 0.0000 |

#### Heat capacity and entropy

With x = hν/kT, a mode adds k·x²eˣ/(eˣ − 1)² to the heat capacity, k[x/(eˣ − 1) − ln(1 − e⁻ˣ)] to the entropy, and hν/2 + kT ln(1 − e⁻ˣ) to the free energy. These are averaged over the mesh, and given per atom. The mean square frequency is 76.39 THz², which corresponds to a Debye temperature of (h/k)·√(5⟨ν²⟩/3) = 542 K.

| T (K) | Free energy (meV) | Energy (meV) | Entropy (k) | Cv (k) | Cv (J/(g K)) |
| --- | --- | --- | --- | --- | --- |
| 0 | 45.98 | 45.98 | 0.0000 | 0.0000 | 0.0000 |
| 30 | 45.74 | 46.43 | 0.2670 | 0.4350 | 0.0559 |
| 40 | 45.44 | 46.88 | 0.4168 | 0.6120 | 0.0787 |
| 50 | 45.02 | 47.48 | 0.5708 | 0.7710 | 0.0991 |
| 75 | 43.38 | 49.52 | 0.9497 | 1.1112 | 0.1428 |
| 100 | 40.94 | 52.24 | 1.3113 | 1.4124 | 0.1815 |
| 125 | 37.74 | 55.58 | 1.6559 | 1.6795 | 0.2159 |
| 150 | 33.82 | 59.45 | 1.9827 | 1.9050 | 0.2448 |
| 200 | 23.96 | 68.42 | 2.5797 | 2.2373 | 0.2875 |
| 250 | 11.69 | 78.56 | 3.1037 | 2.4514 | 0.3151 |
| 300 | −2.69 | 89.44 | 3.5639 | 2.5915 | 0.3331 |
| 350 | −18.94 | 100.82 | 3.9709 | 2.6862 | 0.3452 |
| 400 | −36.85 | 112.55 | 4.3342 | 2.7523 | 0.3537 |
| 450 | −56.24 | 124.51 | 4.6613 | 2.8001 | 0.3599 |
| 500 | −76.97 | 136.66 | 4.9582 | 2.8355 | 0.3644 |
| 600 | −122.01 | 161.32 | 5.4798 | 2.8834 | 0.3706 |
| 700 | −171.20 | 186.30 | 5.9267 | 2.9132 | 0.3744 |
| 800 | −223.99 | 211.50 | 6.3170 | 2.9329 | 0.3770 |
| 900 | −279.95 | 236.83 | 6.6633 | 2.9467 | 0.3787 |
| 1000 | −338.73 | 262.27 | 6.9743 | 2.9566 | 0.3800 |

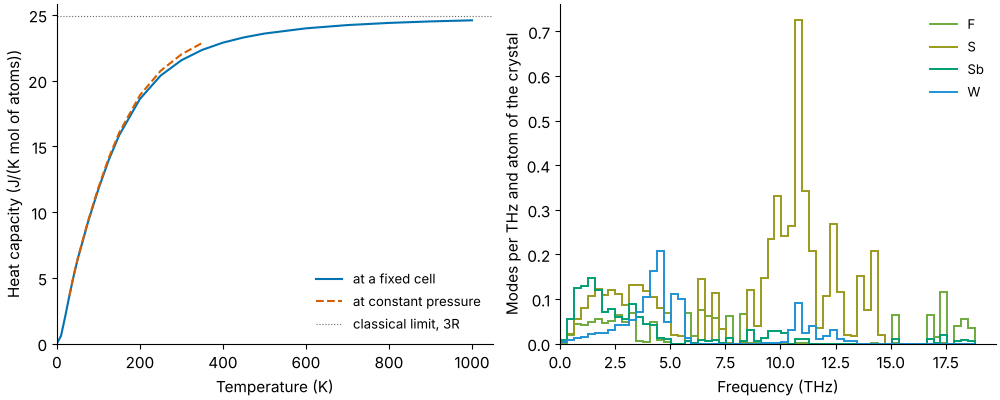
The lattice's heat capacity in S35 (left), and the density of the phonons from which it comes, divided among the elements by their shares of each mode's kinetic energy (right). The curve at constant pressure ends before the strain from warming passes 1.7% in the mean or 3% in one direction.

#### Stiffness

The cell was strained by ±0.6% in each of the six Voigt directions, with shears as engineering strains, and its atoms were relaxed each time. x, y and z are the Cartesian axes in which the conventional cell's unit vectors are a = (1.000, 0.000, 0.000), b = (0.012, 1.000, 0.000), c = (0.085, 0.034, 0.996). Stresses are in GPa, and positive in tension.

| Strain | xx | yy | zz | yz | xz | xy | Energy (meV/atom) | Largest shift (Å) |
| --- | --- | --- | --- | --- | --- | --- | --- | --- |
| +xx | 0.594 | 0.137 | 0.036 | −0.004 | 0.006 | −0.012 | 0.251 | 0.035 |
| −xx | −0.619 | −0.143 | −0.038 | 0.004 | −0.006 | 0.012 | 0.256 | 0.032 |
| +yy | 0.140 | 0.670 | 0.025 | −0.008 | 0.000 | −0.033 | 0.283 | 0.035 |
| −yy | −0.140 | −0.698 | −0.026 | 0.008 | 0.000 | 0.033 | 0.289 | 0.033 |
| +zz | 0.036 | 0.025 | 0.106 | −0.012 | −0.004 | −0.012 | 0.044 | 0.042 |
| −zz | −0.037 | −0.026 | −0.110 | 0.012 | 0.005 | 0.013 | 0.046 | 0.047 |
| +yz | −0.004 | −0.009 | −0.014 | 0.020 | 0.009 | 0.002 | 0.009 | 0.032 |
| −yz | 0.004 | 0.008 | 0.010 | −0.022 | −0.007 | −0.003 | 0.009 | 0.031 |
| +xz | 0.006 | 0.000 | −0.005 | 0.008 | 0.024 | −0.003 | 0.012 | 0.022 |
| −xz | −0.006 | 0.000 | 0.004 | −0.007 | −0.023 | 0.003 | 0.012 | 0.023 |
| +xy | −0.016 | −0.035 | −0.013 | 0.003 | −0.003 | 0.236 | 0.100 | 0.032 |
| −xy | 0.008 | 0.031 | 0.012 | −0.002 | 0.003 | −0.236 | 0.100 | 0.032 |

Each column of the stiffness is the difference between two such stresses over 0.012. So C₁₁ = (0.594 − (−0.619))/0.012 = 101.1 GPa. Making the matrix symmetric and giving it the relaxed structure's symmetry changes no entry by more than 0.1 GPa.

| C (GPa) | xx | yy | zz | yz | xz | xy |
| --- | --- | --- | --- | --- | --- | --- |
| xx | 101.1 | 23.4 | 6.1 | −0.7 | 1.0 | −2.0 |
| yy | 23.4 | 114.0 | 4.3 | −1.4 | 0.0 | −5.5 |
| zz | 6.1 | 4.3 | 18.0 | −2.0 | −0.8 | −2.1 |
| yz | −0.7 | −1.4 | −2.0 | 3.5 | 1.3 | 0.4 |
| xz | 1.0 | 0.0 | −0.8 | 1.3 | 3.9 | −0.5 |
| xy | −2.0 | −5.5 | −2.1 | 0.4 | −0.5 | 39.4 |

Its least eigenvalue is 2.3 GPa, so it resists every strain. Its inverse is the compliance S, and one over the sum of S's upper left nine entries is the static bulk modulus under even pressure, 14.7 GPa.

#### Grüneisen parameters

The force constants were calculated again in each of the twelve strained cells. A mode with eigenvector e and angular frequency ω then has γᵢ = −⟨e|∂D/∂εᵢ|e⟩/(2ω²) = −∂ln ω/∂εᵢ, where D is the dynamical matrix, and its volume parameter is the mean of γ along x, y and z. The optical modes at Γ are these. Modes within 0.005 THz share their mean. No separate long-range electric term is added to the phonons, so the splitting of longitudinal from transverse optical modes is missing at Γ and rough near it.

| Mode | THz | Mostly | γ xx | γ yy | γ zz | γ volume |
| --- | --- | --- | --- | --- | --- | --- |
| 4 | 0.24 | Sb 34% | −3.11 | 11.53 | 11.17 | 6.53 |
| 5 | 0.50 | Sb 53% | 1.79 | 0.87 | 1.80 | 1.49 |
| 6 | 0.57 | Sb 44% | 0.99 | 0.73 | 3.45 | 1.72 |
| 7 | 0.71 | Sb 47% | 0.79 | −0.37 | 2.96 | 1.13 |
| 8 | 0.80 | Sb 46% | 1.10 | 3.83 | 2.72 | 2.55 |
| 9 | 0.89 | Sb 51% | 2.40 | −1.55 | 0.24 | 0.36 |
| 10 | 0.99 | Sb 43% | 1.98 | 1.48 | 4.94 | 2.80 |
| 11 | 1.17 | Sb 48% | 0.30 | 0.40 | 2.93 | 1.21 |
| 12 | 1.29 | Sb 53% | 2.20 | 0.86 | 3.69 | 2.25 |
| 13 | 1.35 | S 35% | 1.93 | 1.57 | 1.75 | 1.75 |
| 14 | 1.45 | Sb 48% | 1.59 | 1.32 | 3.27 | 2.06 |
| 15 | 1.49 | S 53% | 2.26 | 1.05 | 2.33 | 1.88 |
| 16 | 1.56 | S 48% | 1.19 | 1.27 | 1.16 | 1.21 |
| 17 | 1.66 | S 41% | 1.22 | 2.25 | 3.18 | 2.22 |
| 18 | 1.73 | Sb 36% | 1.40 | 0.40 | 1.15 | 0.98 |
| 19 | 1.85 | Sb 51% | 0.86 | 1.59 | 1.53 | 1.33 |
| 20 | 1.92 | S 62% | 1.59 | 1.93 | 2.79 | 2.10 |
| 21 | 2.11 | S 45% | 2.41 | 1.82 | 2.74 | 2.32 |
| 22 | 2.22 | S 48% | 0.50 | 1.79 | 2.92 | 1.74 |
| 23 | 2.32 | Sb 48% | 0.08 | 2.21 | 2.27 | 1.52 |
| 24 | 2.36 | S 59% | 2.65 | 1.88 | −0.77 | 1.25 |
| 25 | 2.45 | S 48% | 0.65 | 2.02 | 1.37 | 1.35 |
| 26 | 2.50 | Sb 44% | 0.45 | 1.59 | 2.05 | 1.36 |
| 27 | 2.60 | S 60% | 2.65 | 2.20 | 1.41 | 2.09 |
| 28 | 2.77 | F 63% | −0.06 | −0.36 | 1.83 | 0.47 |
| 29 | 2.85 | W 68% | −0.03 | 2.08 | 0.33 | 0.79 |
| 30 | 2.88 | W 68% | 0.00 | 2.04 | 0.50 | 0.85 |
| 31 | 2.98 | F 40% | 1.30 | 1.95 | 1.11 | 1.45 |
| 32 | 3.13 | S 47% | 0.97 | 2.15 | 2.14 | 1.75 |
| 33 | 3.16 | S 51% | 0.66 | 1.53 | 1.28 | 1.15 |
| 34 | 3.30 | F 50% | 0.40 | 0.50 | 1.91 | 0.94 |
| 35 | 3.49 | Sb 52% | 1.27 | 0.56 | 0.18 | 0.67 |
| 36 | 3.59 | S 57% | 0.88 | 1.03 | 0.82 | 0.91 |
| 37 | 3.67 | W 77% | 2.31 | 0.99 | 0.02 | 1.11 |
| 38 | 3.68 | W 76% | 2.29 | 0.93 | 0.04 | 1.09 |
| 39 | 3.88 | S 66% | 0.60 | 0.38 | 0.17 | 0.39 |
| 40 | 3.93 | S 59% | 0.74 | 0.97 | 0.37 | 0.69 |
| 41 | 3.99 | S 54% | 0.27 | 0.96 | 0.41 | 0.55 |
| 42 | 4.03 | S 45% | 0.50 | 0.52 | 0.24 | 0.42 |
| 43 | 4.08 | W 53% | 1.15 | 0.79 | 0.17 | 0.70 |
| 44 | 4.32 | S 55% | 0.94 | 1.22 | 0.51 | 0.89 |
| 45 | 4.40 | W 72% | 1.23 | 1.22 | 0.30 | 0.92 |
| 46 | 4.40 | W 59% | 1.10 | 1.27 | 0.52 | 0.96 |
| 47 | 4.42 | W 50% | 0.98 | 1.28 | 0.59 | 0.95 |
| 48 | 4.46 | W 79% | 2.11 | 0.38 | 0.10 | 0.86 |
| 49 | 4.61 | W 83% | 0.68 | 1.81 | 0.01 | 0.83 |
| 50 | 4.62 | W 84% | 0.42 | 2.21 | 0.02 | 0.88 |
| 51 | 4.64 | W 84% | 0.42 | 2.29 | 0.06 | 0.92 |
| 52 | 4.65 | W 83% | 0.69 | 1.76 | 0.04 | 0.83 |
| 53 | 4.88 | S 88% | 0.33 | 1.33 | 0.73 | 0.80 |
| 54 | 5.43 | W 89% | 1.85 | 0.40 | 0.02 | 0.76 |
| 55 | 5.75 | W 82% | 1.39 | 1.40 | 0.00 | 0.93 |
| 56 | 5.76 | W 81% | 1.37 | 1.37 | 0.02 | 0.92 |
| 57 | 5.77 | F 89% | 0.40 | 0.40 | 0.68 | 0.49 |
| 58 | 6.42 | F 86% | −0.29 | −0.19 | −0.68 | −0.39 |
| 59 | 6.48 | S 89% | 0.18 | 0.67 | 0.01 | 0.29 |
| 60 | 6.50 | S 90% | 0.09 | 0.66 | 0.00 | 0.25 |
| 61 | 6.56 | F 84% | 0.41 | 0.38 | 0.50 | 0.43 |
| 62 | 7.03 | F 88% | 0.32 | 0.65 | 0.21 | 0.39 |
| 63 | 7.12 | S 92% | 0.33 | 1.01 | 0.03 | 0.46 |
| 64 | 7.17 | S 96% | 0.14 | 0.87 | −0.33 | 0.23 |
| 65 | 7.80 | F 80% | 0.23 | 0.47 | 0.34 | 0.35 |
| 66 | 8.21 | F 87% | 0.02 | 0.65 | 0.57 | 0.41 |
| 67 | 8.66 | S 81% | 0.68 | 0.33 | −0.02 | 0.33 |
| 68 | 8.67 | S 79% | 0.54 | 0.17 | −0.14 | 0.19 |
| 69 | 8.86 | S 82% | −0.11 | 0.43 | −0.12 | 0.07 |
| 70 | 9.04 | S 100% | 0.39 | 0.47 | 0.05 | 0.30 |
| 71 | 9.07 | S 100% | 0.46 | 0.39 | 0.04 | 0.30 |
| 72 | 9.22 | S 83% | 0.16 | 0.23 | 0.15 | 0.18 |
| 73 | 9.55 | S 84% | 0.07 | 0.46 | −0.10 | 0.14 |
| 74 | 9.59 | S 83% | −0.02 | 0.50 | −0.04 | 0.15 |
| 75 | 9.73 | S 99% | 0.98 | 0.40 | 0.02 | 0.47 |
| 76 | 9.74 | S 99% | 0.97 | 0.40 | 0.05 | 0.47 |
| 77 | 9.84 | S 83% | −0.08 | 0.13 | 0.09 | 0.05 |
| 78 | 9.90 | S 100% | 0.82 | 0.65 | 0.04 | 0.50 |
| 79 | 10.01 | S 82% | 0.06 | 0.23 | 0.08 | 0.12 |
| 80 | 10.04 | S 85% | 0.01 | 0.22 | −0.31 | −0.02 |
| 81 | 10.05 | S 83% | 0.02 | 0.33 | −0.02 | 0.11 |
| 82 | 10.41 | S 99% | 0.76 | 0.83 | 0.06 | 0.55 |
| 83 | 10.43 | S 99% | 0.75 | 0.83 | 0.10 | 0.56 |
| 84 | 10.54 | S 95% | 0.21 | 1.47 | 0.02 | 0.57 |
| 85 | 10.56 | S 91% | 0.34 | 1.34 | 0.03 | 0.57 |
| 86 | 10.58 | S 82% | 0.56 | 1.06 | 0.04 | 0.56 |
| 87 | 10.70 | S 94% | 0.80 | 0.74 | 0.04 | 0.53 |
| 88 | 10.74 | S 91% | 0.81 | 0.80 | 0.07 | 0.56 |
| 89 | 10.76 | S 97% | 0.72 | 0.91 | 0.06 | 0.56 |
| 90 | 10.76 | S 89% | 0.88 | 0.72 | 0.05 | 0.55 |
| 91 | 10.77 | S 86% | 0.92 | 0.62 | 0.06 | 0.53 |
| 92 | 10.85 | S 85% | 0.27 | 0.55 | 0.06 | 0.29 |
| 93 | 10.86 | S 86% | 0.64 | 0.72 | 0.04 | 0.47 |
| 94 | 10.88 | S 84% | 0.66 | 0.62 | 0.04 | 0.44 |
| 95 | 10.91 | S 88% | 0.67 | 0.74 | 0.07 | 0.49 |
| 96 | 10.94 | S 93% | 0.92 | 0.76 | 0.08 | 0.58 |
| 97 | 10.96 | S 86% | 0.60 | 0.86 | 0.08 | 0.51 |
| 98 | 10.97 | S 83% | 0.76 | 0.59 | 0.06 | 0.47 |
| 99 | 11.00 | S 85% | 0.21 | 0.50 | 0.17 | 0.29 |
| 100 | 11.08 | S 86% | 0.94 | 0.99 | 0.05 | 0.66 |
| 101 | 11.08 | S 87% | 0.86 | 1.06 | 0.06 | 0.66 |
| 102 | 11.22 | S 83% | 1.04 | 1.03 | 0.03 | 0.70 |
| 103 | 11.23 | S 83% | 1.04 | 1.02 | 0.04 | 0.70 |
| 104 | 11.35 | S 98% | 1.59 | 0.33 | 0.06 | 0.66 |
| 105 | 11.52 | S 84% | 1.19 | 0.69 | 0.06 | 0.65 |
| 106 | 11.93 | S 79% | 0.68 | 0.58 | 0.06 | 0.44 |
| 107 | 11.94 | S 79% | 0.72 | 0.57 | 0.09 | 0.46 |
| 108 | 12.03 | S 89% | 0.31 | 0.34 | 0.09 | 0.25 |
| 109 | 12.04 | S 90% | 0.32 | 0.31 | 0.14 | 0.25 |
| 110 | 12.38 | S 91% | 0.22 | 0.57 | 0.11 | 0.30 |
| 111 | 12.47 | S 92% | 0.34 | 0.40 | 0.05 | 0.26 |
| 112 | 12.51 | S 92% | 0.33 | 0.38 | 0.13 | 0.28 |
| 113 | 12.70 | S 99% | 0.26 | 0.25 | 0.11 | 0.21 |
| 114 | 13.48 | S 75% | 0.54 | 0.54 | 0.06 | 0.38 |
| 115 | 13.64 | S 100% | 0.18 | 0.65 | −0.01 | 0.27 |
| 116 | 13.76 | S 100% | 0.21 | 0.71 | 0.11 | 0.34 |
| 117 | 14.06 | S 100% | 0.18 | 0.39 | −0.05 | 0.17 |
| 118 | 14.23 | S 100% | 0.12 | 0.42 | 0.09 | 0.21 |
| 119 | 14.38 | S 100% | 0.07 | 0.45 | 0.07 | 0.20 |
| 120 | 14.43 | S 100% | 0.13 | 0.56 | 0.04 | 0.24 |
| 121 | 15.27 | F 86% | 0.08 | −0.40 | −0.27 | −0.20 |
| 122 | 16.66 | F 86% | −0.33 | −0.33 | −0.08 | −0.25 |
| 123 | 17.22 | F 87% | −0.23 | −0.36 | −0.50 | −0.36 |
| 124 | 17.40 | F 86% | −0.15 | −0.23 | −0.23 | −0.20 |
| 125 | 18.09 | F 86% | −0.15 | −0.26 | −0.35 | −0.25 |
| 126 | 18.84 | F 86% | −0.10 | −0.15 | −0.27 | −0.17 |

Over the whole mesh, with the branches numbered by frequency at each wave vector:

| Branch | Range (THz) | Mean γ | Its standard deviation | Heat capacity at 300 K (k) | Mostly |
| --- | --- | --- | --- | --- | --- |
| 1 | 0.06i to 0.67 | 3.71 | 10.15 | 0.991 | Sb 52% |
| 2 | 0.21 to 0.79 | 2.21 | 1.46 | 0.999 | Sb 55% |
| 3 | 0.30 to 0.99 | 1.82 | 1.04 | 0.999 | Sb 57% |
| 4 | 0.39 to 1.11 | 1.50 | 0.72 | 0.998 | Sb 54% |
| 5 | 0.46 to 1.15 | 1.64 | 0.80 | 0.998 | Sb 51% |
| 6 | 0.56 to 1.22 | 1.34 | 0.59 | 0.998 | Sb 51% |
| 7 | 0.72 to 1.31 | 1.44 | 0.63 | 0.997 | Sb 49% |
| 8 | 0.78 to 1.36 | 1.30 | 0.52 | 0.997 | Sb 46% |
| 9 | 0.87 to 1.42 | 1.44 | 0.56 | 0.997 | Sb 49% |
| 10 | 0.96 to 1.51 | 1.65 | 0.55 | 0.996 | Sb 47% |
| 11 | 1.16 to 1.61 | 1.73 | 0.38 | 0.996 | Sb 45% |
| 12 | 1.28 to 1.70 | 1.76 | 0.52 | 0.995 | Sb 44% |
| 13 | 1.35 to 1.77 | 1.85 | 0.34 | 0.995 | Sb 38% |
| 14 | 1.40 to 1.83 | 1.72 | 0.27 | 0.994 | Sb 38% |
| 15 | 1.45 to 1.89 | 1.76 | 0.30 | 0.994 | Sb 38% |
| 16 | 1.55 to 2.04 | 1.46 | 0.29 | 0.993 | S 44% |
| 17 | 1.62 to 2.08 | 1.46 | 0.34 | 0.993 | S 42% |
| 18 | 1.70 to 2.11 | 1.66 | 0.32 | 0.992 | S 46% |
| 19 | 1.84 to 2.30 | 1.74 | 0.35 | 0.991 | S 40% |
| 20 | 1.90 to 2.49 | 1.71 | 0.33 | 0.990 | S 41% |
| 21 | 1.96 to 2.54 | 1.76 | 0.50 | 0.989 | S 44% |
| 22 | 2.04 to 2.57 | 1.67 | 0.36 | 0.989 | S 39% |
| 23 | 2.19 to 2.60 | 1.56 | 0.28 | 0.988 | S 39% |
| 24 | 2.29 to 2.74 | 1.51 | 0.29 | 0.987 | S 43% |
| 25 | 2.37 to 2.81 | 1.51 | 0.42 | 0.986 | S 42% |
| 26 | 2.44 to 2.85 | 1.34 | 0.34 | 0.985 | S 42% |
| 27 | 2.56 to 2.91 | 1.47 | 0.26 | 0.984 | S 46% |
| 28 | 2.66 to 3.07 | 1.37 | 0.34 | 0.983 | S 38% |
| 29 | 2.73 to 3.15 | 1.22 | 0.32 | 0.982 | S 34% |
| 30 | 2.79 to 3.20 | 1.20 | 0.24 | 0.981 | S 38% |
| 31 | 2.94 to 3.24 | 1.13 | 0.21 | 0.979 | S 41% |
| 32 | 3.08 to 3.36 | 1.20 | 0.26 | 0.979 | S 40% |
| 33 | 3.14 to 3.39 | 1.08 | 0.25 | 0.978 | S 40% |
| 34 | 3.21 to 3.47 | 0.99 | 0.14 | 0.977 | S 33% |
| 35 | 3.23 to 3.54 | 0.86 | 0.19 | 0.975 | S 41% |
| 36 | 3.33 to 3.70 | 0.83 | 0.15 | 0.974 | S 42% |
| 37 | 3.36 to 3.77 | 0.79 | 0.19 | 0.973 | S 47% |
| 38 | 3.58 to 3.84 | 0.66 | 0.17 | 0.971 | S 56% |
| 39 | 3.62 to 3.94 | 0.69 | 0.18 | 0.970 | S 54% |
| 40 | 3.67 to 4.05 | 0.73 | 0.23 | 0.969 | S 44% |
| 41 | 3.68 to 4.13 | 0.76 | 0.20 | 0.967 | W 44% |
| 42 | 3.70 to 4.20 | 0.77 | 0.19 | 0.966 | W 48% |
| 43 | 3.95 to 4.30 | 0.78 | 0.19 | 0.964 | W 47% |
| 44 | 4.00 to 4.35 | 0.83 | 0.15 | 0.963 | W 43% |
| 45 | 4.07 to 4.40 | 0.87 | 0.12 | 0.962 | W 43% |
| 46 | 4.13 to 4.44 | 0.95 | 0.14 | 0.961 | W 37% |
| 47 | 4.20 to 4.48 | 0.88 | 0.13 | 0.960 | W 56% |
| 48 | 4.25 to 4.50 | 0.88 | 0.07 | 0.960 | W 71% |
| 49 | 4.31 to 4.56 | 0.86 | 0.09 | 0.959 | W 72% |
| 50 | 4.41 to 4.61 | 0.83 | 0.08 | 0.958 | W 62% |
| 51 | 4.47 to 4.91 | 0.89 | 0.12 | 0.956 | W 68% |
| 52 | 4.64 to 5.04 | 0.89 | 0.06 | 0.950 | S 57% |
| 53 | 4.75 to 5.26 | 0.89 | 0.05 | 0.947 | W 73% |
| 54 | 4.95 to 5.43 | 0.84 | 0.05 | 0.944 | W 78% |
| 55 | 5.19 to 5.74 | 0.86 | 0.06 | 0.940 | W 85% |
| 56 | 5.28 to 5.74 | 0.86 | 0.04 | 0.939 | W 85% |
| 57 | 5.77 to 5.82 | 0.30 | 0.12 | 0.932 | F 90% |
| 58 | 6.25 to 6.42 | −0.24 | 0.05 | 0.919 | F 85% |
| 59 | 6.44 to 6.50 | 0.27 | 0.02 | 0.915 | S 89% |
| 60 | 6.47 to 6.52 | 0.20 | 0.02 | 0.915 | S 91% |
| 61 | 6.57 to 6.73 | 0.41 | 0.04 | 0.911 | F 86% |
| 62 | 6.88 to 7.03 | 0.29 | 0.08 | 0.903 | F 88% |
| 63 | 7.12 to 7.21 | 0.46 | 0.02 | 0.897 | S 94% |
| 64 | 7.17 to 7.25 | 0.26 | 0.01 | 0.896 | S 94% |
| 65 | 7.69 to 7.80 | 0.31 | 0.02 | 0.882 | F 81% |
| 66 | 8.21 to 8.25 | 0.39 | 0.02 | 0.867 | F 87% |
| 67 | 8.58 to 8.66 | 0.29 | 0.04 | 0.855 | S 79% |
| 68 | 8.67 to 8.71 | 0.15 | 0.01 | 0.853 | S 80% |
| 69 | 8.87 to 9.35 | 0.03 | 0.03 | 0.840 | S 83% |
| 70 | 9.04 to 9.50 | 0.30 | 0.09 | 0.835 | S 96% |
| 71 | 9.08 to 9.58 | 0.23 | 0.11 | 0.832 | S 89% |
| 72 | 9.24 to 9.65 | 0.26 | 0.13 | 0.829 | S 90% |
| 73 | 9.42 to 9.70 | 0.26 | 0.15 | 0.825 | S 90% |
| 74 | 9.55 to 9.77 | 0.19 | 0.14 | 0.822 | S 86% |
| 75 | 9.59 to 9.87 | 0.24 | 0.17 | 0.820 | S 89% |
| 76 | 9.74 to 9.94 | 0.29 | 0.19 | 0.817 | S 92% |
| 77 | 9.76 to 9.98 | 0.30 | 0.19 | 0.815 | S 92% |
| 78 | 9.82 to 10.05 | 0.34 | 0.19 | 0.813 | S 93% |
| 79 | 9.92 to 10.13 | 0.29 | 0.18 | 0.811 | S 90% |
| 80 | 9.93 to 10.16 | 0.25 | 0.21 | 0.809 | S 89% |
| 81 | 10.05 to 10.22 | 0.24 | 0.21 | 0.807 | S 88% |
| 82 | 10.12 to 10.47 | 0.32 | 0.23 | 0.803 | S 90% |
| 83 | 10.18 to 10.50 | 0.44 | 0.21 | 0.800 | S 94% |
| 84 | 10.20 to 10.64 | 0.54 | 0.10 | 0.796 | S 93% |
| 85 | 10.54 to 10.66 | 0.54 | 0.02 | 0.791 | S 87% |
| 86 | 10.59 to 10.69 | 0.54 | 0.02 | 0.790 | S 85% |
| 87 | 10.61 to 10.72 | 0.54 | 0.02 | 0.789 | S 86% |
| 88 | 10.63 to 10.75 | 0.54 | 0.03 | 0.788 | S 86% |
| 89 | 10.65 to 10.76 | 0.52 | 0.03 | 0.787 | S 86% |
| 90 | 10.72 to 10.79 | 0.53 | 0.03 | 0.786 | S 87% |
| 91 | 10.73 to 10.84 | 0.53 | 0.03 | 0.785 | S 88% |
| 92 | 10.75 to 10.85 | 0.53 | 0.04 | 0.784 | S 89% |
| 93 | 10.78 to 10.90 | 0.49 | 0.06 | 0.783 | S 89% |
| 94 | 10.83 to 10.93 | 0.45 | 0.07 | 0.782 | S 88% |
| 95 | 10.87 to 10.96 | 0.45 | 0.06 | 0.781 | S 87% |
| 96 | 10.89 to 10.98 | 0.46 | 0.05 | 0.780 | S 88% |
| 97 | 10.91 to 11.02 | 0.47 | 0.04 | 0.779 | S 89% |
| 98 | 10.94 to 11.07 | 0.42 | 0.08 | 0.778 | S 89% |
| 99 | 10.96 to 11.13 | 0.47 | 0.12 | 0.776 | S 92% |
| 100 | 11.01 to 11.18 | 0.56 | 0.13 | 0.774 | S 91% |
| 101 | 11.10 to 11.28 | 0.64 | 0.03 | 0.771 | S 93% |
| 102 | 11.17 to 11.39 | 0.64 | 0.03 | 0.769 | S 92% |
| 103 | 11.22 to 11.49 | 0.63 | 0.04 | 0.766 | S 86% |
| 104 | 11.27 to 11.54 | 0.63 | 0.03 | 0.764 | S 86% |
| 105 | 11.33 to 11.74 | 0.58 | 0.06 | 0.761 | S 82% |
| 106 | 11.38 to 11.88 | 0.54 | 0.07 | 0.757 | S 81% |
| 107 | 11.74 to 12.28 | 0.36 | 0.09 | 0.740 | S 84% |
| 108 | 12.05 to 12.33 | 0.28 | 0.05 | 0.735 | S 89% |
| 109 | 12.08 to 12.39 | 0.31 | 0.05 | 0.732 | S 88% |
| 110 | 12.29 to 12.46 | 0.29 | 0.03 | 0.728 | S 90% |
| 111 | 12.40 to 12.59 | 0.29 | 0.04 | 0.725 | S 90% |
| 112 | 12.44 to 12.65 | 0.29 | 0.03 | 0.723 | S 91% |
| 113 | 12.51 to 12.89 | 0.28 | 0.06 | 0.719 | S 92% |
| 114 | 12.57 to 13.46 | 0.37 | 0.05 | 0.708 | S 80% |
| 115 | 13.64 to 13.66 | 0.27 | 0.00 | 0.682 | S 100% |
| 116 | 13.76 to 13.77 | 0.33 | 0.01 | 0.678 | S 100% |
| 117 | 14.06 to 14.07 | 0.17 | 0.00 | 0.667 | S 100% |
| 118 | 14.20 to 14.24 | 0.20 | 0.01 | 0.661 | S 100% |
| 119 | 14.37 to 14.39 | 0.20 | 0.00 | 0.655 | S 100% |
| 120 | 14.41 to 14.44 | 0.25 | 0.00 | 0.653 | S 100% |
| 121 | 15.27 to 15.36 | −0.17 | 0.01 | 0.620 | F 86% |
| 122 | 16.66 to 16.84 | −0.23 | 0.03 | 0.567 | F 86% |
| 123 | 17.22 to 17.31 | −0.35 | 0.01 | 0.549 | F 87% |
| 124 | 17.36 to 17.48 | −0.21 | 0.00 | 0.543 | F 86% |
| 125 | 18.09 to 18.31 | −0.24 | 0.01 | 0.516 | F 86% |
| 126 | 18.38 to 18.83 | −0.22 | 0.02 | 0.503 | F 86% |

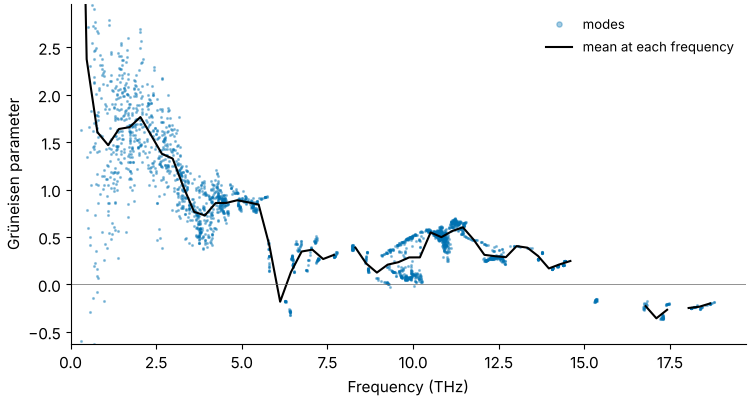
The volume Grüneisen parameters of 2,500 modes of S35 picked at random from the mesh, of which 20 lie outside the plot. A positive one softens as the crystal swells. Modes with a negative one hold 4.4% of the heat capacity at 300 K.

#### Expansion to first order

Warming at a fixed cell builds up a thermal pressure, positive in compression, whose slope with temperature is Σ c·γᵢ/V over the modes, where c is a mode's heat capacity. Letting the cell yield turns that into α = S·Σ c·γ/V. At 300 K, Cv = 2.5915 k per atom and V = 22.233 Å³ per atom, so Cv/V = 1.6093 MPa/K.

| Direction | γ, weighted by heat capacity | Thermal pressure's slope (MPa/K) | α (10⁻⁶/K) |
| --- | --- | --- | --- |
| xx | 0.906 | 1.458 | 9.13 |
| yy | 0.914 | 1.471 | 9.63 |
| zz | 0.618 | 0.995 | 60.05 |
| yz | 0.128 | 0.206 | 101.28 |
| xz | 0.054 | 0.086 | −3.62 |
| xy | −0.277 | −0.446 | −7.45 |

The first three add up to a volume coefficient of 78.8×10⁻⁶/K, and the shears are engineering strains. The tensor's principal values are −21.9, 9.1, 91.6×10⁻⁶/K. Zero-point motion alone swells the static cell by 0.48% in volume. The heat capacity at constant pressure adds T·V·α·C·α, which is 0.0537 k per atom at 300 K.

| T (K) | γ = αBV/Cv | α along a (10⁻⁶/K) | along b | along c | α volume | Volume over the static one (%) | Cp (J/(K mol of atoms)) |
| --- | --- | --- | --- | --- | --- | --- | --- |
| 30 | 2.064 | 2.66 | 1.75 | 35.19 | 38.00 | 0.533 | 3.628 |
| 40 | 1.831 | 3.43 | 2.66 | 43.27 | 47.42 | 0.576 | 5.112 |
| 50 | 1.659 | 4.08 | 3.46 | 48.70 | 54.12 | 0.627 | 6.447 |
| 75 | 1.359 | 5.32 | 4.99 | 55.97 | 63.93 | 0.776 | 9.315 |
| 100 | 1.156 | 6.23 | 6.12 | 59.18 | 69.10 | 0.943 | 11.860 |
| 125 | 1.017 | 6.96 | 7.00 | 60.78 | 72.27 | 1.120 | 14.122 |
| 150 | 0.922 | 7.54 | 7.68 | 61.64 | 74.36 | 1.303 | 16.039 |
| 200 | 0.811 | 8.34 | 8.61 | 62.38 | 76.82 | 1.682 | 18.885 |
| 250 | 0.753 | 8.83 | 9.16 | 62.62 | 78.09 | 2.069 | 20.747 |
| 300 | 0.719 | 9.13 | 9.51 | 62.69 | 78.81 | 2.462 | 21.993 |
| 350 | 0.697 | 9.33 | 9.73 | 62.71 | 79.25 | 2.857 | 22.861 |

Under 30 K the mesh is too coarse for the few modes that count. By 400 K the strain from warming has passed 1.7% in the mean or 3% in one direction, and a theory of first order gives no value.

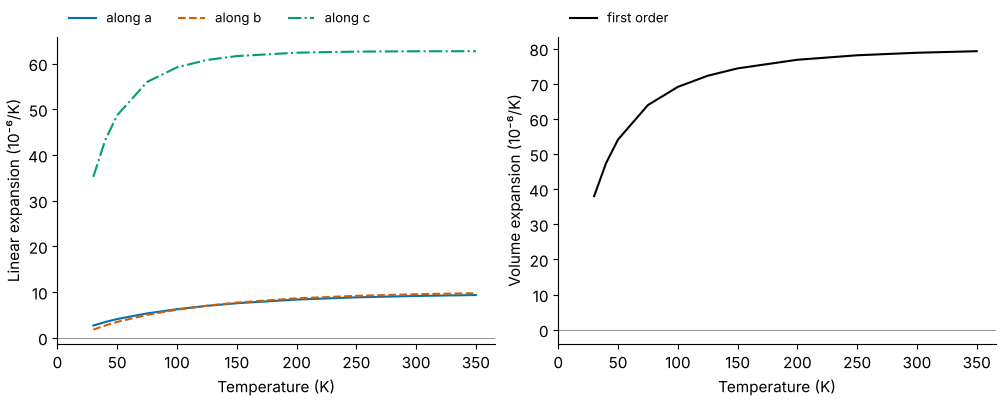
The coefficients of thermal expansion of S35, along the conventional cell's axes to first order (left) and of its volume (right). The first-order curves end before the strain from warming passes 1.7% in the mean or 3% in one direction.

#### The quasi-harmonic approximation over volume

At each of these volumes the cell's shape and the atoms were relaxed in the static potential, and the phonons were calculated again. Energies are in meV per atom, the static one being measured from the static minimum.

| Change (%) | Volume (Å³/atom) | Static energy | Static pressure (GPa) | Lowest mode (THz) | Mean (THz) | Phonons' free energy at 0 K | 300 K | 600 K | 900 K | In the fit |
| --- | --- | --- | --- | --- | --- | --- | --- | --- | --- | --- |
| −3.5 | 21.455 | −0.53 | 0.472 | 0.14 | 7.504 | 46.55 | 0.44 | −115.80 | −270.66 | no |
| −2.0 | 21.788 | 0.43 | 0.315 | 0.06i | 7.445 | 46.18 | −1.72 | −120.09 | −277.08 | no |
| −1.0 | 22.010 | 0.10 | 0.151 | 0.06i | 7.428 | 46.08 | −2.21 | −121.05 | −278.50 | no |
| 0.0 | 22.233 | 0.00 | 0.000 | 0.07i | 7.412 | 45.98 | −2.68 | −121.98 | −279.90 | no |
| 1.0 | 22.455 | 0.10 | −0.141 | 0.15i | 7.397 | 45.89 | −3.07 | −122.71 | −280.96 | no |
| 2.0 | 22.677 | 0.38 | −0.265 | 0.26i | 7.382 | 45.79 | −3.48 | −123.47 | −282.06 | no |
| 3.5 | 23.011 | 1.12 | −0.442 | 0.34i | 7.362 | 45.67 | −4.12 | −124.70 | −283.87 | no |
| 5.0 | 23.344 | 2.21 | −0.605 | 0.39i | 7.343 | 45.55 | −4.71 | −125.81 | −285.48 | no |
| 7.0 | 23.789 | 4.15 | −0.786 | 0.46i | 7.319 | 45.41 | −5.44 | −127.15 | −287.38 | no |
| 9.5 | 24.345 | 7.16 | −0.927 | 0.55i | 7.294 | 45.26 | −6.16 | −128.26 | −288.79 | no |

Modes that are imaginary or under 0.1 THz are left out of the sums, and take their entropy with them. So the fit uses the longest run of volumes round the static one in which a real lowest mode keeps a third of its frequency, the share that is left out changes by under 0.05%, the cell relaxed, and the results lie on smooth curves.

Fewer than five volumes remain, or the least free energy lies outside them even at 0 K, so this route gives no value.

#### Error bars

The first-order calculation was repeated with a supercell of 168 atoms, a mesh of 10×6×2 and strains of ±1.0%. Its lowest mode is 0.39i THz. At 300 K the two runs give the following.

| Run | α along a (10⁻⁶/K) | along b | along c | α volume | γ = αBV/Cv | Static B (GPa) | Cp (J/(K mol of atoms)) | Entropy (J/(K mol of atoms)) |
| --- | --- | --- | --- | --- | --- | --- | --- | --- |
| Main | 9.13 | 9.51 | 62.69 | 78.81 | 0.72 | 14.67 | 21.99 | 29.63 |
| Repeated | 9.53 | 9.89 | 71.71 | 88.14 | 0.80 | 14.57 | 22.06 | 29.52 |

| Value | Source | Arithmetic | Change |
| --- | --- | --- | --- |
| Volume expansion, first order (10⁻⁶/K) | supercell, mesh and strain | 88.14 − 78.81 | 9.33 |
| Grüneisen parameter, αBV/Cv | supercell, mesh and strain | 0.80 − 0.72 | 0.08 |
| Cp (J/(K mol of atoms)) | supercell, mesh and strain | 22.06 − 21.99 | 0.07 |
| Cp (J/(K mol of atoms)) | the expansion's bar | 2 × 9.33/122.58 × 0.45, which is Cp − Cv; 122.58 is the sum of the principal expansions without their signs | 0.07 |
| Vibrational entropy (J/(K mol of atoms)) | supercell, mesh and strain | 29.52 − 29.63 | −0.11 |
| Static bulk modulus (GPa) | supercell, mesh and strain | 14.57 − 14.67 | −0.10 |

A value's bar is the root of the sum of the squares of its changes, and at least one in the last place that is printed.

### The polymorph's values

| At 300 K | Value | Error bar | The bar covers |
| --- | --- | --- | --- |
| Volume expansion, first order (10⁻⁶/K) | 78.8 | ±9.3 | supercell, mesh and strain |
| Grüneisen parameter, αBV/Cv | 0.72 | ±0.08 | supercell, mesh and strain |
| Cp (J/(K mol of atoms)) | 21.99 | ±0.10 | supercell, mesh and strain; the expansion's bar |
| Vibrational entropy (J/(K mol of atoms)) | 29.63 | ±0.11 | supercell, mesh and strain |
| Static bulk modulus (GPa) | 14.7 | ±0.1 | supercell, mesh and strain |
| Cp (J/(g K)) | 0.340 | ±0.002 | supercell, mesh and strain; the expansion's bar |
| Debye temperature of the hot limit, from the mean square frequency (K) | 542 | not calculated | nothing |

The linear expansion of S35 at 300 K, to first order and in 10⁻⁶/K, is:

| Run | Along a | Along b | Along c | Least principal value | Middle | Greatest |
| --- | --- | --- | --- | --- | --- | --- |
| Main | 9.1 | 9.5 | 62.7 | −21.9 | 9.1 | 91.6 |
| Repeated with other settings | 9.5 | 9.9 | 71.7 | −25.4 | 9.7 | 103.9 |

As a test, six supercells were drawn from the harmonic phonons' own distribution of displacements, with zero-point motion. This is the rms force that the harmonic constants miss in them, as a share of the whole, at the first of 100, 300 and 600 K where it passes 40%. A large share need not shift an element's mean frequency much.

| T (K) | All atoms of S35 | F | S | Sb | W |
| --- | --- | --- | --- | --- | --- |
| 300 | 41% | 79% | 28% | 61% | 12% |

No bar covers anharmonicity beyond the quasi-harmonic level or the functional's error. For S35 the route over volume gave too little to compare with, so the expansion's bar lacks the two theories' difference, which may be its largest part. With the force constants interpolated between the supercell's own wave vectors, S35 has imaginary modes down to 0.11i THz, which are left out of any sum that meets them. At q = (1/8, 1/8, 3/8) in the conventional cell's reciprocal axes, interpolation gives 0.11i THz, and a supercell that holds that wave vector gives 0.31 THz. So that mode is an artefact of the interpolation. In S35 41% of the rms force at 300 K isn't harmonic, so its values at that temperature and above are rough. No separate long-range electric term is added to the phonons, so the splitting of longitudinal from transverse optical modes is missing at Γ and rough near it. Values above room temperature assume that the phase survives.

## Thermal conductivity of the lattice of polymorph S35

The phonons here are calculated in the learned interatomic potential that was used for the structure search.

Phonons carry heat in two ways. Each mode travels as a particle until it is scattered, which gives κ = Σ c·v·v·τ/V from its heat capacity c, group velocity v and lifetime τ. Where branches lie closer together than their widths, heat also passes between them like a wave. That second part, the coherence, comes from the terms of the Green–Kubo formula that join two different branches at one wave vector, each weighted by a Lorentzian of their difference in frequency with the sum of their widths. It is negligible in simple crystals, but its share grows with temperature, and it can dominate in large or soft cells. Both need the modes' widths, and so the cubic part of the energy.

### Polymorph S35

The structure (42 atoms in the primitive cell) is at rest in the potential, and its harmonic constants come from a supercell of 252 atoms.

#### How anharmonic it is

Six supercells were drawn at each temperature from the harmonic phonons' own distribution of displacements, with zero-point motion and without modes under 0.3 THz. The measure is the rms of the force that the harmonic constants miss, over the rms of the whole force. Perturbation theory is taken here to be rough where that passes 0.4.

| T (K) | All atoms | F | S | Sb | W |
| --- | --- | --- | --- | --- | --- |
| 100 | 0.212 | 0.343 | 0.168 | 0.296 | 0.106 |
| 300 | 0.407 | 0.793 | 0.279 | 0.615 | 0.118 |
| 600 | 0.467 | 0.830 | 0.343 | 0.636 | 0.162 |

#### Third-order force constants

Each atom of the primitive cell was moved by ±0.03 Å along each axis, together with each atom within 6.21 Å of it, in a supercell of 168 atoms. That took 65,952 supercells. From the force F on a third atom, Φ = −[F(+,+) − F(+,−) − F(−,+) + F(−,−)]/(4h²), where h is the step. The constants were kept for the 40,110 ordered sets of three atoms, the first in the primitive cell, that all lie within that range of one another. They should not depend on the order of the three, and averaging over the orders changed them by 0.91%. They should also sum to zero over any one atom, since moving the whole crystal costs nothing. The cut-off breaks that rule slightly, and restoring it changed them by 0.88%.

#### Widths

A mode decays into two others, or merges with one, at a rate given by the golden rule, and its width is that rate over 2π. The sum runs over a mesh of 135 wave vectors, of which 68 are distinct, with tetrahedra for the conservation of energy. Natural isotopes add a width that doesn't depend on temperature. Widths here are full widths in THz, and a lifetime is τ = 1/(2π × width). These are the optical modes at Γ. The rule fails for a mode that is wider than its frequency, and overstates the isotopes' width in a flat branch. No separate long-range electric term is added to the phonons, so the splitting of longitudinal from transverse optical modes is missing at Γ and rough near it.

| Mode | THz | Width at 100 K | 300 K | 600 K | From isotopes | Lifetime at 300 K (ps) |
| --- | --- | --- | --- | --- | --- | --- |
| 4 | 0.24 | 0.0102 | 0.0310 | 0.0621 | 0.0000 | 5.13 |
| 5 | 0.50 | 0.0849 | 0.2585 | overdamped | 0.0000 | 0.616 |
| 6 | 0.57 | 0.0233 | 0.0718 | 0.1441 | 0.0000 | 2.22 |
| 7 | 0.71 | 0.0318 | 0.0982 | 0.1969 | 0.0000 | 1.62 |
| 8 | 0.80 | 0.1670 | 0.5159 | overdamped | 0.0000 | 0.309 |
| 9 | 0.89 | 0.1731 | 0.5283 | overdamped | 0.0000 | 0.301 |
| 10 | 0.99 | 0.0618 | 0.1934 | 0.3886 | 0.0000 | 0.823 |
| 11 | 1.17 | 0.2915 | 0.8787 | overdamped | 0.0001 | 0.181 |
| 12 | 1.29 | 0.1444 | 0.4393 | 0.8799 | 0.0001 | 0.362 |
| 13 | 1.35 | 0.2985 | 0.9015 | overdamped | 0.0001 | 0.177 |
| 14 | 1.45 | 0.1475 | 0.4521 | 0.9063 | 0.0001 | 0.352 |
| 15 | 1.49 | 0.1345 | 0.4099 | 0.8212 | 0.0001 | 0.388 |
| 16 | 1.56 | 0.1523 | 0.4675 | 0.9373 | 0.0001 | 0.340 |
| 17 | 1.66 | 0.1027 | 0.3126 | 0.6261 | 0.0002 | 0.509 |
| 18 | 1.73 | 0.2008 | 0.6123 | 1.2268 | 0.0002 | 0.260 |
| 19 | 1.85 | 0.1784 | 0.5439 | 1.0897 | 0.0002 | 0.292 |
| 20 | 1.92 | 0.1436 | 0.4372 | 0.8759 | 0.0006 | 0.364 |
| 21 | 2.11 | 0.1379 | 0.4214 | 0.8446 | 0.0002 | 0.378 |
| 22 | 2.22 | 0.1658 | 0.5030 | 1.0074 | 0.0003 | 0.316 |
| 23 | 2.32 | 0.2057 | 0.6216 | 1.2450 | 0.0002 | 0.256 |
| 24 | 2.36 | 0.1321 | 0.4019 | 0.8053 | 0.0004 | 0.396 |
| 25 | 2.45 | 0.1791 | 0.5415 | 1.0843 | 0.0003 | 0.294 |
| 26 | 2.50 | 0.1032 | 0.3120 | 0.6248 | 0.0002 | 0.510 |
| 27 | 2.60 | 0.1749 | 0.5308 | 1.0631 | 0.0003 | 0.300 |
| 28 | 2.77 | 0.1922 | 0.5723 | 1.1443 | 0.0001 | 0.278 |
| 29 | 2.85 | 0.0138 | 0.0427 | 0.0863 | 0.0002 | 3.70 |
| 30 | 2.88 | 0.0174 | 0.0534 | 0.1075 | 0.0001 | 2.97 |
| 31 | 2.98 | 0.1933 | 0.5718 | 1.1423 | 0.0002 | 0.278 |
| 32 | 3.13 | 0.2343 | 0.6903 | 1.3785 | 0.0024 | 0.230 |
| 33 | 3.16 | 0.0841 | 0.2488 | 0.4971 | 0.0020 | 0.635 |
| 34 | 3.30 | 0.1809 | 0.5325 | 1.0634 | 0.0005 | 0.299 |
| 35 | 3.49 | 0.0575 | 0.1743 | 0.3501 | 0.0039 | 0.893 |
| 36 | 3.59 | 0.0623 | 0.1917 | 0.3854 | 0.0012 | 0.825 |
| 37 | 3.67 | 0.0012 | 0.0037 | 0.0073 | 0.0002 | 41.2 |
| 38 | 3.68 | 0.0017 | 0.0050 | 0.0101 | 0.0003 | 29.9 |
| 39 | 3.88 | 0.0525 | 0.1551 | 0.3099 | 0.0005 | 1.02 |
| 40 | 3.93 | 0.0660 | 0.2004 | 0.4022 | 0.0010 | 0.790 |
| 41 | 3.99 | 0.0479 | 0.1446 | 0.2898 | 0.0007 | 1.10 |
| 42 | 4.03 | 0.0383 | 0.1151 | 0.2306 | 0.0008 | 1.37 |
| 43 | 4.08 | 0.0174 | 0.0519 | 0.1039 | 0.0008 | 3.02 |
| 44 | 4.32 | 0.0785 | 0.2405 | 0.4832 | 0.0020 | 0.656 |
| 45 | 4.40 | 0.0201 | 0.0614 | 0.1232 | 0.0012 | 2.54 |
| 46 | 4.40 | 0.0370 | 0.1123 | 0.2252 | 0.0017 | 1.40 |
| 47 | 4.42 | 0.0424 | 0.1287 | 0.2582 | 0.0015 | 1.22 |
| 48 | 4.46 | 0.0067 | 0.0208 | 0.0418 | 0.0018 | 7.05 |
| 49 | 4.61 | 0.0016 | 0.0052 | 0.0105 | 0.0004 | 28.6 |
| 50 | 4.62 | 0.0018 | 0.0055 | 0.0111 | 0.0002 | 27.8 |
| 51 | 4.64 | 0.0019 | 0.0061 | 0.0122 | 0.0004 | 24.7 |
| 52 | 4.65 | 0.0012 | 0.0042 | 0.0086 | 0.0003 | 36.0 |
| 53 | 4.88 | 0.0789 | 0.2382 | 0.4781 | 0.0055 | 0.653 |
| 54 | 5.43 | 0.0028 | 0.0110 | 0.0229 | 0.0011 | 13.1 |
| 55 | 5.75 | 0.0029 | 0.0106 | 0.0219 | 0.0000 | 15.0 |
| 56 | 5.76 | 0.0048 | 0.0162 | 0.0332 | 0.0000 | 9.79 |
| 57 | 5.77 | 0.0836 | 0.2530 | 0.5070 | 0.0002 | 0.629 |
| 58 | 6.42 | 0.0731 | 0.2140 | 0.4273 | 0.0000 | 0.744 |
| 59 | 6.48 | 0.0285 | 0.0900 | 0.1817 | 0.0694 | 0.998 |
| 60 | 6.50 | 0.0277 | 0.0902 | 0.1834 | 0.0526 | 1.11 |
| 61 | 6.56 | 0.0625 | 0.1843 | 0.3687 | 0.0000 | 0.864 |
| 62 | 7.03 | 0.1152 | 0.3462 | 0.6934 | 0.0006 | 0.459 |
| 63 | 7.12 | 0.0297 | 0.0905 | 0.1822 | 0.0000 | 1.76 |
| 64 | 7.17 | 0.0397 | 0.1157 | 0.2313 | 0.0018 | 1.36 |
| 65 | 7.80 | 0.0721 | 0.2002 | 0.3972 | 0.0000 | 0.795 |
| 66 | 8.21 | 0.1487 | 0.3903 | 0.7693 | 0.0000 | 0.408 |
| 67 | 8.66 | 0.0420 | 0.1290 | 0.2595 | 0.2232 | 0.452 |
| 68 | 8.67 | 0.0579 | 0.1696 | 0.3393 | 0.3352 | 0.315 |
| 69 | 8.86 | 0.0252 | 0.0788 | 0.1596 | 0.0000 | 2.02 |
| 70 | 9.04 | 0.0118 | 0.0405 | 0.0831 | 0.0001 | 3.92 |
| 71 | 9.07 | 0.0095 | 0.0352 | 0.0729 | 0.0006 | 4.44 |
| 72 | 9.22 | 0.0452 | 0.1271 | 0.2528 | 0.0018 | 1.23 |
| 73 | 9.55 | 0.0262 | 0.0739 | 0.1471 | 0.0215 | 1.67 |
| 74 | 9.59 | 0.0221 | 0.0617 | 0.1227 | 0.0266 | 1.80 |
| 75 | 9.73 | 0.0070 | 0.0242 | 0.0494 | 0.0037 | 5.70 |
| 76 | 9.74 | 0.0074 | 0.0268 | 0.0550 | 0.0068 | 4.73 |
| 77 | 9.84 | 0.0491 | 0.1247 | 0.2448 | 0.0205 | 1.10 |
| 78 | 9.90 | 0.0074 | 0.0260 | 0.0532 | 0.0114 | 4.25 |
| 79 | 10.01 | 0.0574 | 0.1371 | 0.2670 | 0.0113 | 1.07 |
| 80 | 10.04 | 0.0589 | 0.1658 | 0.3313 | 0.0031 | 0.942 |
| 81 | 10.05 | 0.0311 | 0.0792 | 0.1557 | 0.0404 | 1.33 |
| 82 | 10.41 | 0.0040 | 0.0124 | 0.0250 | 0.0093 | 7.33 |
| 83 | 10.43 | 0.0043 | 0.0135 | 0.0274 | 0.0091 | 7.03 |
| 84 | 10.54 | 0.0069 | 0.0232 | 0.0471 | 0.0053 | 5.60 |
| 85 | 10.56 | 0.0066 | 0.0218 | 0.0443 | 0.0027 | 6.50 |
| 86 | 10.58 | 0.0066 | 0.0204 | 0.0411 | 0.0077 | 5.66 |
| 87 | 10.70 | 0.0044 | 0.0135 | 0.0271 | 0.0330 | 3.42 |
| 88 | 10.74 | 0.0056 | 0.0169 | 0.0338 | 0.0514 | 2.33 |
| 89 | 10.76 | 0.0066 | 0.0194 | 0.0387 | 0.0396 | 2.70 |
| 90 | 10.76 | 0.0059 | 0.0181 | 0.0364 | 0.1073 | 1.27 |
| 91 | 10.77 | 0.0059 | 0.0181 | 0.0365 | 0.0460 | 2.48 |
| 92 | 10.85 | 0.0271 | 0.0667 | 0.1305 | 0.0221 | 1.79 |
| 93 | 10.86 | 0.0070 | 0.0206 | 0.0413 | 0.0193 | 3.98 |
| 94 | 10.88 | 0.0133 | 0.0356 | 0.0704 | 0.0275 | 2.52 |
| 95 | 10.91 | 0.0071 | 0.0213 | 0.0427 | 0.0572 | 2.03 |
| 96 | 10.94 | 0.0095 | 0.0271 | 0.0541 | 0.0223 | 3.22 |
| 97 | 10.96 | 0.0073 | 0.0221 | 0.0444 | 0.0130 | 4.53 |
| 98 | 10.97 | 0.0068 | 0.0204 | 0.0408 | 0.0153 | 4.47 |
| 99 | 11.00 | 0.0417 | 0.1024 | 0.1999 | 0.1019 | 0.779 |
| 100 | 11.08 | 0.0063 | 0.0194 | 0.0390 | 0.0112 | 5.20 |
| 101 | 11.08 | 0.0061 | 0.0187 | 0.0375 | 0.0124 | 5.12 |
| 102 | 11.22 | 0.0071 | 0.0195 | 0.0385 | 0.0299 | 3.22 |
| 103 | 11.23 | 0.0075 | 0.0201 | 0.0398 | 0.0362 | 2.83 |
| 104 | 11.35 | 0.0095 | 0.0272 | 0.0541 | 0.0121 | 4.05 |
| 105 | 11.52 | 0.0133 | 0.0384 | 0.0765 | 0.0029 | 3.86 |
| 106 | 11.93 | 0.0141 | 0.0362 | 0.0711 | 0.0026 | 4.10 |
| 107 | 11.94 | 0.0149 | 0.0381 | 0.0748 | 0.0035 | 3.83 |
| 108 | 12.03 | 0.0101 | 0.0265 | 0.0520 | 0.0048 | 5.09 |
| 109 | 12.04 | 0.0113 | 0.0297 | 0.0585 | 0.0051 | 4.57 |
| 110 | 12.38 | 0.0171 | 0.0420 | 0.0818 | 0.0298 | 2.22 |
| 111 | 12.47 | 0.0147 | 0.0365 | 0.0711 | 0.0440 | 1.98 |
| 112 | 12.51 | 0.0131 | 0.0327 | 0.0639 | 0.0198 | 3.03 |
| 113 | 12.70 | 0.0241 | 0.0570 | 0.1105 | 0.0114 | 2.33 |
| 114 | 13.48 | 0.0211 | 0.0472 | 0.0906 | 0.0000 | 3.37 |
| 115 | 13.64 | 0.0305 | 0.0751 | 0.1468 | the rule fails | none |
| 116 | 13.76 | 0.0175 | 0.0437 | 0.0855 | the rule fails | none |
| 117 | 14.06 | 0.0134 | 0.0299 | 0.0575 | the rule fails | none |
| 118 | 14.23 | 0.0197 | 0.0447 | 0.0860 | the rule fails | none |
| 119 | 14.38 | 0.0370 | 0.0786 | 0.1500 | the rule fails | none |
| 120 | 14.43 | 0.0259 | 0.0561 | 0.1073 | the rule fails | none |
| 121 | 15.27 | 0.0199 | 0.0630 | 0.1291 | 0.0000 | 2.52 |
| 122 | 16.66 | 0.0544 | 0.1817 | 0.3702 | 0.0000 | 0.876 |
| 123 | 17.22 | 0.0655 | 0.2093 | 0.4234 | 0.0000 | 0.761 |
| 124 | 17.40 | 0.0408 | 0.1201 | 0.2401 | 0.0025 | 1.30 |
| 125 | 18.09 | 0.1051 | 0.2728 | 0.5331 | 0.0000 | 0.583 |
| 126 | 18.84 | 0.0622 | 0.1612 | 0.3146 | 0.0000 | 0.987 |

Over the whole mesh at 300 K, with the branches numbered by frequency and the means weighted by heat capacity:

| Branch | Mean THz | Heat capacity (kJ/(m³ K)) | Mean speed (km/s) | Mean width (THz) | Particle conductivity (mW/(m K)) |
| --- | --- | --- | --- | --- | --- |
| 1 | 0.47 | 14.7 | 0.980 | 0.4542 | 9.0 |
| 2 | 0.62 | 14.7 | 0.830 | 0.4131 | 6.3 |
| 3 | 0.75 | 14.7 | 0.781 | 0.2895 | 3.6 |
| 4 | 0.84 | 14.8 | 0.869 | 0.2402 | 3.8 |
| 5 | 0.94 | 14.8 | 0.675 | 0.3310 | 1.9 |
| 6 | 1.02 | 14.8 | 0.626 | 0.3226 | 1.5 |
| 7 | 1.10 | 14.7 | 0.727 | 0.3639 | 3.8 |
| 8 | 1.18 | 14.7 | 0.614 | 0.4152 | 1.9 |
| 9 | 1.25 | 14.7 | 0.619 | 0.4181 | 7.9 |
| 10 | 1.34 | 14.7 | 0.473 | 0.5276 | 0.8 |
| 11 | 1.42 | 14.7 | 0.690 | 0.4102 | 4.5 |
| 12 | 1.50 | 14.7 | 0.497 | 0.3655 | 0.8 |
| 13 | 1.59 | 14.7 | 0.467 | 0.4205 | 1.3 |
| 14 | 1.66 | 14.7 | 0.437 | 0.4132 | 0.8 |
| 15 | 1.71 | 14.7 | 0.484 | 0.4678 | 1.2 |
| 16 | 1.78 | 14.7 | 0.657 | 0.3467 | 5.1 |
| 17 | 1.85 | 14.7 | 0.770 | 0.3589 | 5.4 |
| 18 | 1.92 | 14.7 | 0.663 | 0.3683 | 6.7 |
| 19 | 2.02 | 14.7 | 0.446 | 0.3617 | 3.2 |
| 20 | 2.13 | 14.6 | 0.709 | 0.3855 | 13.3 |
| 21 | 2.24 | 14.6 | 0.861 | 0.4156 | 23.4 |
| 22 | 2.33 | 14.6 | 0.377 | 0.4924 | 0.8 |
| 23 | 2.40 | 14.6 | 0.568 | 0.5364 | 2.6 |
| 24 | 2.49 | 14.6 | 0.775 | 0.4557 | 11.6 |
| 25 | 2.58 | 14.6 | 1.146 | 0.3768 | 45.4 |
| 26 | 2.66 | 14.6 | 1.125 | 0.3230 | 21.1 |
| 27 | 2.75 | 14.5 | 0.884 | 0.3162 | 18.8 |
| 28 | 2.83 | 14.5 | 0.724 | 0.3758 | 14.0 |
| 29 | 2.94 | 14.5 | 0.508 | 0.5127 | 6.4 |
| 30 | 3.04 | 14.5 | 0.601 | 0.3557 | 30.1 |
| 31 | 3.13 | 14.5 | 1.013 | 0.2525 | 38.9 |
| 32 | 3.19 | 14.5 | 0.661 | 0.3835 | 6.5 |
| 33 | 3.24 | 14.5 | 0.467 | 0.3535 | 9.2 |
| 34 | 3.33 | 14.4 | 0.587 | 0.3936 | 40.3 |
| 35 | 3.43 | 14.4 | 0.683 | 0.2611 | 6.3 |
| 36 | 3.50 | 14.4 | 1.284 | 0.1626 | 73.5 |
| 37 | 3.61 | 14.4 | 1.491 | 0.1085 | 255.1 |
| 38 | 3.71 | 14.4 | 0.875 | 0.1275 | 51.8 |
| 39 | 3.76 | 14.3 | 0.903 | 0.1331 | 55.9 |
| 40 | 3.85 | 14.3 | 1.032 | 0.1078 | 101.5 |
| 41 | 3.96 | 14.3 | 1.015 | 0.0663 | 88.7 |
| 42 | 4.03 | 14.3 | 1.112 | 0.1015 | 89.6 |
| 43 | 4.13 | 14.3 | 0.923 | 0.1099 | 55.9 |
| 44 | 4.19 | 14.2 | 1.044 | 0.0904 | 117.3 |
| 45 | 4.26 | 14.2 | 0.861 | 0.1199 | 42.0 |
| 46 | 4.31 | 14.2 | 0.557 | 0.1790 | 21.9 |
| 47 | 4.36 | 14.2 | 0.797 | 0.0975 | 56.1 |
| 48 | 4.41 | 14.2 | 0.605 | 0.0535 | 60.9 |
| 49 | 4.45 | 14.2 | 0.520 | 0.0419 | 30.9 |
| 50 | 4.51 | 14.2 | 0.407 | 0.0547 | 15.6 |
| 51 | 4.63 | 14.1 | 0.990 | 0.0433 | 171.4 |
| 52 | 4.89 | 14.1 | 0.488 | 0.2378 | 70.6 |
| 53 | 5.04 | 14.0 | 1.029 | 0.0417 | 114.3 |
| 54 | 5.22 | 14.0 | 0.647 | 0.0374 | 50.8 |
| 55 | 5.40 | 13.9 | 0.758 | 0.0095 | 65.9 |
| 56 | 5.45 | 13.9 | 0.597 | 0.0103 | 36.2 |
| 57 | 5.79 | 13.8 | 0.064 | 0.2616 | 0.0 |
| 58 | 6.34 | 13.6 | 0.181 | 0.2474 | 0.1 |
| 59 | 6.47 | 13.5 | 0.060 | 0.1425 | 0.0 |
| 60 | 6.49 | 13.5 | 0.050 | 0.1480 | 0.0 |
| 61 | 6.64 | 13.5 | 0.172 | 0.2523 | 0.1 |
| 62 | 6.97 | 13.3 | 0.173 | 0.2866 | 0.1 |
| 63 | 7.16 | 13.3 | 0.127 | 0.1446 | 0.1 |
| 64 | 7.21 | 13.2 | 0.106 | 0.1854 | 0.0 |
| 65 | 7.72 | 13.0 | 0.115 | 0.3019 | 0.1 |
| 66 | 8.23 | 12.8 | 0.067 | 0.3370 | 0.0 |
| 67 | 8.63 | 12.6 | 0.085 | 0.2494 | 0.0 |
| 68 | 8.69 | 12.6 | 0.041 | 0.4296 | 0.0 |
| 69 | 9.13 | 12.4 | 0.479 | 0.0887 | 2.2 |
| 70 | 9.28 | 12.3 | 0.513 | 0.0537 | 6.1 |
| 71 | 9.38 | 12.3 | 0.567 | 0.1011 | 7.0 |
| 72 | 9.47 | 12.3 | 0.630 | 0.0850 | 7.4 |
| 73 | 9.59 | 12.2 | 0.608 | 0.0764 | 10.1 |
| 74 | 9.67 | 12.2 | 0.432 | 0.1271 | 2.6 |
| 75 | 9.73 | 12.1 | 0.593 | 0.0804 | 7.0 |
| 76 | 9.82 | 12.1 | 0.539 | 0.0826 | 5.6 |
| 77 | 9.89 | 12.1 | 0.667 | 0.1017 | 9.2 |
| 78 | 9.94 | 12.0 | 0.490 | 0.1441 | 7.0 |
| 79 | 10.00 | 12.0 | 0.457 | 0.1640 | 6.7 |
| 80 | 10.06 | 12.0 | 0.517 | 0.1044 | 6.8 |
| 81 | 10.13 | 11.9 | 0.451 | 0.1264 | 5.4 |
| 82 | 10.25 | 11.9 | 0.867 | 0.0771 | 22.3 |
| 83 | 10.33 | 11.8 | 0.811 | 0.0553 | 18.0 |
| 84 | 10.46 | 11.8 | 0.931 | 0.0365 | 22.5 |
| 85 | 10.61 | 11.7 | 0.264 | 0.0380 | 2.2 |
| 86 | 10.64 | 11.7 | 0.324 | 0.0434 | 2.6 |
| 87 | 10.67 | 11.7 | 0.258 | 0.0454 | 1.8 |
| 88 | 10.70 | 11.6 | 0.262 | 0.0498 | 1.8 |
| 89 | 10.73 | 11.6 | 0.156 | 0.0533 | 0.7 |
| 90 | 10.76 | 11.6 | 0.145 | 0.0595 | 0.4 |
| 91 | 10.79 | 11.6 | 0.177 | 0.0498 | 0.7 |
| 92 | 10.82 | 11.6 | 0.221 | 0.0488 | 1.1 |
| 93 | 10.85 | 11.6 | 0.298 | 0.0548 | 1.6 |
| 94 | 10.88 | 11.6 | 0.169 | 0.0904 | 0.4 |
| 95 | 10.90 | 11.5 | 0.118 | 0.0883 | 0.2 |
| 96 | 10.92 | 11.5 | 0.149 | 0.0902 | 0.2 |
| 97 | 10.96 | 11.5 | 0.193 | 0.0738 | 0.4 |
| 98 | 10.99 | 11.5 | 0.213 | 0.1114 | 0.4 |
| 99 | 11.03 | 11.5 | 0.310 | 0.1040 | 1.6 |
| 100 | 11.10 | 11.4 | 0.374 | 0.0666 | 2.3 |
| 101 | 11.18 | 11.4 | 0.344 | 0.0441 | 2.0 |
| 102 | 11.25 | 11.4 | 0.381 | 0.0503 | 2.8 |
| 103 | 11.32 | 11.3 | 0.322 | 0.0411 | 2.3 |
| 104 | 11.38 | 11.3 | 0.316 | 0.0417 | 2.1 |
| 105 | 11.46 | 11.3 | 0.540 | 0.0409 | 9.1 |
| 106 | 11.59 | 11.2 | 1.196 | 0.0373 | 30.0 |
| 107 | 12.05 | 10.9 | 1.064 | 0.0486 | 25.4 |
| 108 | 12.21 | 10.9 | 0.585 | 0.1535 | 5.4 |
| 109 | 12.29 | 10.8 | 0.633 | 0.0678 | 6.5 |
| 110 | 12.39 | 10.8 | 0.410 | 0.0832 | 2.4 |
| 111 | 12.47 | 10.7 | 0.307 | 0.0850 | 1.3 |
| 112 | 12.54 | 10.7 | 0.224 | 0.0933 | 0.8 |
| 113 | 12.64 | 10.6 | 0.434 | 0.0912 | 5.6 |
| 114 | 12.95 | 10.5 | 1.078 | 0.0648 | 16.7 |
| 115 | 13.65 | 10.1 | 0.025 | the rule fails | 0.0 |
| 116 | 13.76 | 10.0 | 0.020 | the rule fails | 0.0 |
| 117 | 14.06 | 9.9 | 0.021 | the rule fails | 0.0 |
| 118 | 14.22 | 9.8 | 0.041 | the rule fails | 0.0 |
| 119 | 14.38 | 9.7 | 0.022 | the rule fails | 0.0 |
| 120 | 14.43 | 9.7 | 0.038 | the rule fails | 0.0 |
| 121 | 15.32 | 9.2 | 0.136 | 0.0544 | 0.2 |
| 122 | 16.76 | 8.4 | 0.244 | 0.2406 | 0.1 |
| 123 | 17.28 | 8.1 | 0.104 | 0.2230 | 0.0 |
| 124 | 17.42 | 8.0 | 0.153 | 0.2019 | 0.1 |
| 125 | 18.19 | 7.6 | 0.229 | 0.2199 | 0.1 |
| 126 | 18.56 | 7.4 | 0.471 | 0.1753 | 0.6 |

The heat capacity comes to 1.61 MJ/(m³ K), and the last column to 2.26 W/(m K). The mean mode moves at 0.55 km/s and has a width of 0.24 THz, against a mean spacing between branches of 18.83/126 = 0.15 THz. Weighted by the particle conductivity, the median speed is 1.96 km/s, the median lifetime 15 ps and the median mean free path 24 nm.

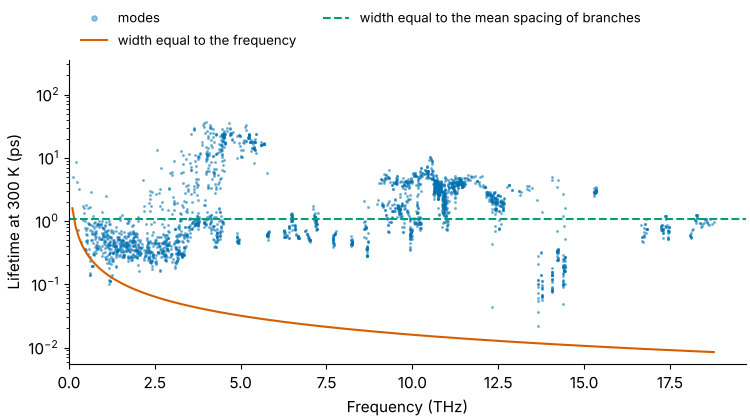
The lifetimes at 300 K of 2,500 modes of S35, picked at random from the mesh's distinct wave vectors. Modes below the dashed line overlap their neighbours, as do some above it where branches crowd. Below the solid line a mode would hardly oscillate, and 14 of those drawn lie there. The short lifetimes in flat branches from 13.6 THz up are probably artefacts of the rule for isotopes, which fails there.

#### The conductivity

Conductivities are in W/(m K). x, y and z are the Cartesian axes in which the conventional cell's unit vectors are a = (1.000, 0.000, 0.000), b = (0.012, 1.000, 0.000), c = (0.085, 0.034, 0.996).

| T (K) | xx | yy | zz | yz | xz | xy | Mean as particles | Mean between branches | Mean in total | Width ÷ frequency, capped at 100%, mean by heat capacity |
| --- | --- | --- | --- | --- | --- | --- | --- | --- | --- | --- |
| 50 | 5.403 | 6.267 | 0.081 | −0.010 | −0.020 | −0.472 | 3.746 | 0.171 | 3.917 | 3.6% |
| 100 | 6.459 | 7.471 | 0.078 | −0.007 | −0.006 | −0.659 | 4.395 | 0.275 | 4.669 | 4.8% |
| 150 | 5.543 | 6.401 | 0.084 | −0.005 | −0.002 | −0.575 | 3.697 | 0.312 | 4.010 | 5.7% |
| 200 | 4.705 | 5.434 | 0.091 | −0.005 | 0.000 | −0.491 | 3.081 | 0.329 | 3.410 | 6.6% |
| 300 | 3.569 | 4.137 | 0.105 | −0.004 | 0.002 | −0.375 | 2.263 | 0.340 | 2.603 | 8.6% |
| 400 | 2.879 | 3.354 | 0.117 | −0.004 | 0.002 | −0.306 | 1.774 | 0.343 | 2.117 | 10.7% |
| 500 | 2.426 | 2.841 | 0.129 | −0.005 | 0.002 | −0.260 | 1.455 | 0.344 | 1.799 | 12.7% |
| 600 | 2.110 | 2.481 | 0.140 | −0.005 | 0.002 | −0.227 | 1.232 | 0.345 | 1.577 | 14.6% |
| 750 | 1.784 | 2.106 | 0.156 | −0.006 | 0.002 | −0.192 | 1.000 | 0.348 | 1.349 | 17.4% |
| 900 | 1.562 | 1.849 | 0.172 | −0.007 | 0.001 | −0.168 | 0.842 | 0.352 | 1.194 | 19.9% |

At 300 K the principal values are 0.105, 3.38 and 4.32, and the terms between branches give 13% of the mean. From 300 to 600 K the mean goes as T to the power −0.72, where particles with a classical heat capacity would give −1. The value at 50 K hangs on few modes, and is the least sure.

With the heat capacity C, the mean conductivity gives the diffusivity κ/C, which sets how fast a change of temperature spreads, and the effusivity √(κC), which sets how much heat a surface takes up.

| T (K) | κ (W/(m K)) | C (MJ/(m³ K)) | Diffusivity (mm²/s) | Effusivity (W √s/(m² K)) |
| --- | --- | --- | --- | --- |
| 100 | 4.67 | 0.877 | 5.32 | 2020 |
| 300 | 2.60 | 1.61 | 1.62 | 2050 |
| 600 | 1.58 | 1.79 | 0.881 | 1680 |

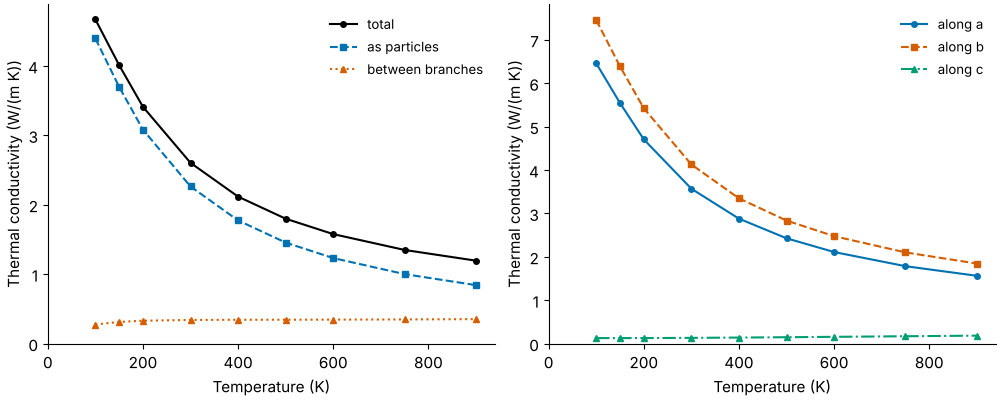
The lattice's thermal conductivity of S35, from the first run (on a mesh, with Lorentzian lines), as the mean over directions with its two parts (left), and in total along the conventional cell's axes (right).

#### Which phonons carry it

| Frequency (THz) | Particle conductivity at 300 K (mW/(m K)) |
| --- | --- |
| 0.00 to 0.94 | 27.2 |
| 0.94 to 1.88 | 37.8 |
| 1.88 to 2.83 | 138.0 |
| 2.83 to 3.77 | 568.7 |
| 3.77 to 4.71 | 800.8 |
| 4.71 to 5.65 | 403.7 |
| 5.65 to 6.59 | 8.4 |
| 6.59 to 7.54 | 0.3 |
| 7.54 to 8.48 | 0.1 |
| 8.48 to 9.42 | 14.4 |
| 9.42 to 10.36 | 104.8 |
| 10.36 to 11.30 | 49.7 |
| 11.30 to 12.25 | 75.9 |
| 12.25 to 13.19 | 29.6 |
| 13.19 to 14.13 | 2.3 |
| 14.13 to 15.07 | 0.0 |
| 15.07 to 16.01 | 0.2 |
| 16.01 to 16.96 | 0.1 |
| 16.96 to 17.90 | 0.1 |
| 17.90 to 18.84 | 0.7 |

| Mean free path up to (nm) | Share of the particle conductivity |
| --- | --- |
| 0.24 | 0.3% |
| 0.48 | 0.7% |
| 0.96 | 1.8% |
| 1.9 | 3.6% |
| 3.9 | 8.0% |
| 7.7 | 19.2% |
| 15 | 33.7% |
| 31 | 57.9% |
| 62 | 85.7% |

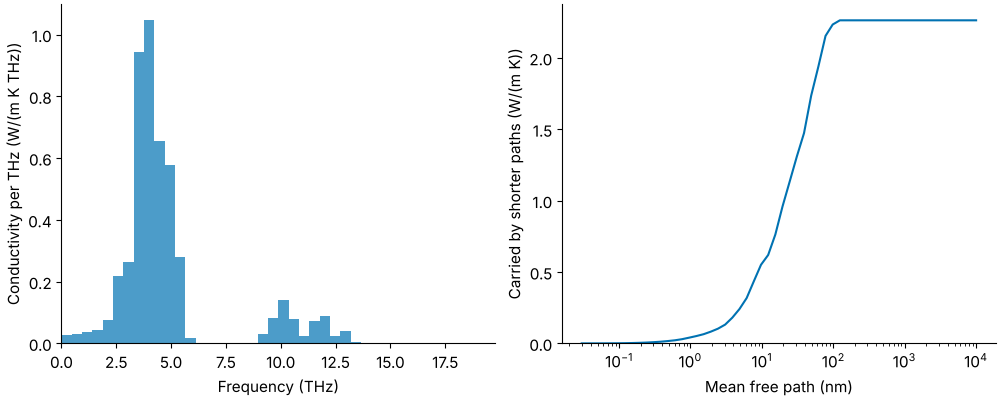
Which phonons of S35 carry the particle part of the conductivity at 300 K, by frequency (left) and accumulated over mean free path (right). Half of it comes from under 4.1 THz, and half from paths shorter than 24 nm.

Walls a distance L apart add a rate of about v/L to each mode. This is the mean conductivity with them, taking the terms between branches as unchanged, beside that of an isotopically pure crystal.

| T (K) | Large crystal | L = 10 nm | L = 30 nm | L = 100 nm | L = 1,000 nm | No isotopes |
| --- | --- | --- | --- | --- | --- | --- |
| 100 | 4.67 | 1.06 | 1.79 | 2.85 | 4.31 | 5.54 |
| 300 | 2.60 | 1.14 | 1.63 | 2.12 | 2.54 | 2.83 |
| 600 | 1.58 | 0.947 | 1.21 | 1.42 | 1.56 | 1.65 |

#### Convergence

At 300 K, as means over directions in W/(m K):

| Run | Wave vectors | Range of the constants (Å) | As particles | Between branches | Total |
| --- | --- | --- | --- | --- | --- |
| Main | 135 | 6.21 | 2.263 | 0.340 | 2.603 |
| Coarser mesh | 48 | 6.21 | 2.073 | 0.582 | 2.655 |
| Coarser mesh and shorter range | 48 | 5.10 | 2.517 | 0.593 | 3.110 |

The runs' differences give an error bar on the mean at 300 K. Where the finer mesh gives more, what a mesh misses is taken to go as its spacing.

| Source | Arithmetic | Change (W/(m K)) |
| --- | --- | --- |
| Mesh | 2.655 − 2.603 | 0.052 |
| Range of the constants | 3.110 − 2.655 | 0.455 |

The root of the sum of their squares is 0.458 W/(m K).

A finite mesh misses the longest sound waves, and relaxation times treat collisions that keep the crystal momentum as if they resisted the flow. Both tend to make the value too low, and leaving out four-phonon scattering and defects makes it too high.

### The polymorph's values

At 300 K the mean is 2.6 ± 0.5 W/(m K). That bar is the mean's alone, and covers the mesh and the range of the third-order constants, but those constants weren't tested against DFT for S35. It doesn't cover the harmonic supercell's size, four-phonon scattering, the shift of frequencies with temperature or defects, which may matter more.

At 300 K S35 conducts 3.57, 4.13 and 0.132 W/(m K) along its conventional axes a, b and c. Half of its particle part comes from mean free paths under 24 nm, and grains of 30 nm would bring the mean down to 1.63 W/(m K).

The formula for the coherence counts beating within one layer, chain or molecular unit as flow, even where no force joins that unit to the next. So it can overstate the conductivity across weak bonds, and with it the mean, which the bar doesn't cover. In S35 a shorter range for the third-order constants changes the value by 17%, so it isn't converged in that range. In S35 the modes' widths at 300 K average 9% of their frequencies, counting none as over 100%, and modes wider than their frequency hold 0.6% of the heat capacity. The theory takes the widths to be small, so the value is far rougher than its bar. With the force constants interpolated between the supercell's own wave vectors, S35 has imaginary modes down to 0.11i THz, which are left out of any sum that meets them. At q = (1/8, 1/8, 3/8) in the conventional cell's reciprocal axes, interpolation gives 0.11i THz, and a supercell that holds that wave vector gives 0.31 THz. So that mode is an artefact of the interpolation. In S35 41% of the rms force at 300 K isn't harmonic, so its values at that temperature and above are rough. No separate long-range electric term is added to the phonons, so the splitting of longitudinal from transverse optical modes is missing at Γ and rough near it. The values are for a perfect crystal, and assume that the phase survives at each temperature.

The terms between branches here have Lorentzian lines, which overstate the pairs of modes that lie far apart in frequency. A rough test took the modes as damped oscillators instead, with 16 wave vectors, a small supercell and the widths found before. At 300 K it lowers the mean conductivity of S35 by 1%, or 28% in the worst direction. So the values with Lorentzians are probably too high by about that much, which their bars don't cover.

Further known sources of error: the Lorentzian lines, which overstate the terms between branches.

## Inelastic neutron scattering of polymorph S35

The phonons here are calculated in the learned interatomic potential that was used for the structure search.

A neutron that creates a phonon loses that phonon's energy, so the scattering at each momentum transfer Q maps the spectrum. For one mode of angular frequency ω and eigenvector e, the strength is |Σ b·exp(−Q·U·Q/2)·(Q·e)/√m|²·(n + 1)·ħ/(2ω). Σ runs over the primitive cell's N atoms, b is the natural element's coherent scattering length in pymatgen's table, U the atom's mean square displacement, m its mass and n the mode's occupation. The dynamical matrix is taken at Q with the atoms' positions in its phases, so e already holds the phase factor through which the atoms interfere. S(Q, E) is the sum of the strengths in an energy bin, averaged over the directions of Q, and divided by N and by the bin's width. Modes under 0.1 THz are left out.

### Polymorph S35

The phonons are the learned potential's, from a supercell of 252 atoms. In each of 40 shells of Q, 0.25 1/Å thick, 100 vectors were drawn at random. The table gives S(Q, E) in thousandths of fm² per meV and atom, averaged over ranges of Q in 1/Å. Empty rows are skipped. Below the optical modes the scattering comes from few of the vectors, and is the least sure. Warming fills the low modes, but its thermal factor also weakens every one-phonon line, so the warm spectrum can lie under the cold one at high energies.

| Energy (meV) | 20 K, Q 0 to 2 | 20 K, Q 2 to 4 | 20 K, Q 4 to 6 | 20 K, Q 6 to 8 | 20 K, Q 8 to 10 | 300 K, Q 2 to 10 |
| --- | --- | --- | --- | --- | --- | --- |
| 0.0 to 2.0 | 3.6 | 32.2 | 76.0 | 158.9 | 196.4 | 275.9 |
| 2.0 to 4.0 | 6.6 | 64.9 | 150.8 | 256.2 | 307.6 | 248.2 |
| 4.0 to 6.1 | 4.4 | 44.2 | 101.1 | 169.1 | 215.9 | 135.0 |
| 6.1 to 8.1 | 3.4 | 32.3 | 73.5 | 119.2 | 158.0 | 74.6 |
| 8.1 to 10.1 | 2.3 | 21.7 | 49.5 | 80.9 | 104.0 | 41.7 |
| 10.1 to 12.1 | 2.0 | 20.3 | 46.2 | 75.1 | 96.8 | 35.4 |
| 12.1 to 14.2 | 2.0 | 17.8 | 41.7 | 67.1 | 88.4 | 29.0 |
| 14.2 to 16.2 | 0.6 | 6.7 | 16.2 | 28.3 | 40.4 | 18.4 |
| 16.2 to 18.2 | 0.9 | 10.2 | 24.5 | 41.9 | 55.8 | 24.2 |
| 18.2 to 20.2 | 0.4 | 4.1 | 9.8 | 14.5 | 25.3 | 14.0 |
| 20.2 to 22.3 | 0.3 | 2.5 | 5.8 | 9.3 | 14.4 | 8.1 |
| 22.3 to 24.3 | 0.8 | 5.5 | 11.5 | 17.2 | 23.3 | 5.5 |
| 24.3 to 26.3 | 0.4 | 2.3 | 5.6 | 9.3 | 9.1 | 1.0 |
| 26.3 to 28.3 | 1.3 | 7.2 | 15.7 | 25.6 | 33.0 | 4.4 |
| 28.3 to 30.4 | 0.9 | 4.6 | 11.4 | 18.9 | 23.6 | 3.1 |
| 30.4 to 32.4 | 0.6 | 3.2 | 6.5 | 11.2 | 13.4 | 1.3 |
| 32.4 to 34.4 | 0.7 | 3.1 | 6.9 | 11.2 | 13.9 | 1.4 |
| 34.4 to 36.4 | 0.2 | 1.0 | 2.7 | 5.1 | 6.8 | 1.3 |
| 36.4 to 38.5 | 0.1 | 1.0 | 2.3 | 4.5 | 6.0 | 2.1 |
| 38.5 to 40.5 | 0.3 | 2.3 | 6.8 | 12.5 | 17.0 | 5.8 |
| 40.5 to 42.5 | 0.5 | 2.9 | 8.4 | 16.2 | 21.7 | 7.7 |
| 42.5 to 44.5 | 0.5 | 2.8 | 8.6 | 14.8 | 24.6 | 11.2 |
| 44.5 to 46.6 | 0.8 | 4.6 | 11.8 | 22.3 | 35.5 | 14.6 |
| 46.6 to 48.6 | 0.4 | 1.5 | 4.1 | 7.6 | 10.8 | 5.0 |
| 48.6 to 50.6 | 0.2 | 0.6 | 1.7 | 3.0 | 5.9 | 2.0 |
| 50.6 to 52.6 | 0.4 | 1.8 | 5.0 | 10.1 | 14.2 | 5.8 |
| 52.6 to 54.7 | 0.0 | 0.1 | 0.4 | 1.0 | 1.4 | 0.5 |
| 54.7 to 56.7 | 0.1 | 0.3 | 1.0 | 1.9 | 2.6 | 0.6 |
| 56.7 to 58.7 | 0.1 | 0.6 | 1.8 | 2.5 | 3.6 | 0.5 |
| 58.7 to 60.7 | 0.2 | 0.9 | 2.6 | 3.7 | 5.6 | 0.9 |
| 62.8 to 64.8 | 0.2 | 1.7 | 4.2 | 6.7 | 8.5 | 0.9 |
| 68.8 to 70.9 | 0.2 | 1.3 | 3.6 | 5.5 | 7.7 | 0.6 |
| 70.9 to 72.9 | 0.3 | 3.1 | 7.4 | 11.1 | 14.9 | 1.4 |
| 72.9 to 74.9 | 0.1 | 0.2 | 0.7 | 1.1 | 1.4 | 0.1 |
| 74.9 to 76.9 | 0.5 | 2.0 | 4.7 | 7.1 | 10.3 | 0.9 |
| 76.9 to 79.0 | 0.1 | 0.5 | 1.2 | 2.0 | 3.0 | 0.2 |

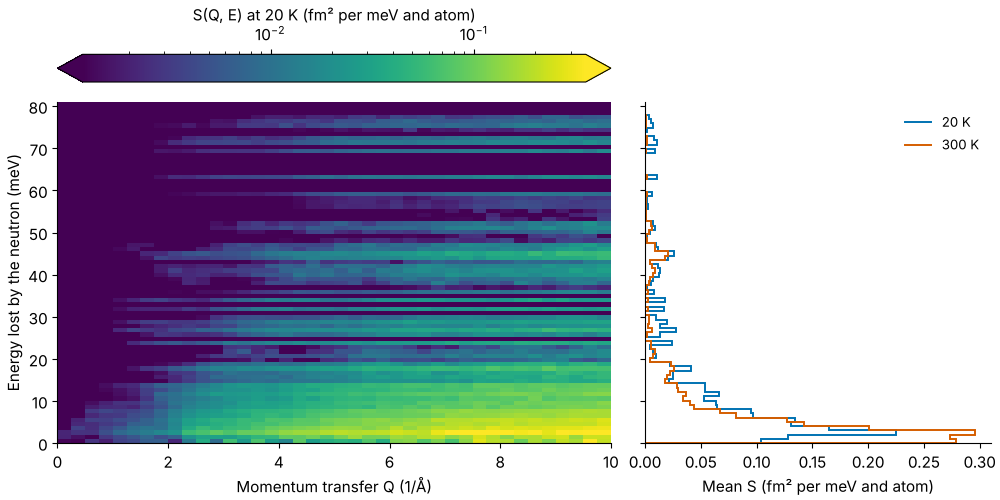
The coherent one-phonon scattering by a powder of S35 at 20 K (left, on a logarithmic scale), and its mean over Q from 2 to 10 1/Å at two temperatures (right). The speckle comes from sampling 100 vectors in each shell of Q.

These are the peaks of the mean spectrum at 20 K. A peak is a bin, 1.01 meV wide, that stands over three combined standard errors above the dip between it and any higher one. The search starts after the first bin that lies wholly above 0.1 THz, and at most the ten highest are listed.

| Energy (meV) | THz | S (fm² per meV and atom) | Standard error of S over ten batches of directions |
| --- | --- | --- | --- |
| 2.5 | 0.61 | 0.2248 | ±0.0040 |
| 11.6 | 2.81 | 0.0661 | ±0.0010 |
| 17.7 | 4.28 | 0.0415 | ±0.0010 |
| 23.8 | 5.75 | 0.0244 | ±0.0007 |
| 26.8 | 6.49 | 0.0278 | ±0.0005 |
| 28.8 | 6.98 | 0.0193 | ±0.0004 |
| 31.9 | 7.71 | 0.0171 | ±0.0003 |
| 33.9 | 8.20 | 0.0176 | ±0.0003 |
| 41.0 | 9.91 | 0.0133 | ±0.0004 |
| 45.0 | 10.89 | 0.0258 | ±0.0005 |

### Limits

As a test, six supercells were drawn from the harmonic phonons' own distribution of displacements, with zero-point motion. This is the rms force that the harmonic constants miss in them, as a share of the whole, at the first of 100, 300 and 600 K where it passes 40%. A large share need not shift an element's mean frequency much.

| T (K) | All atoms of S35 | F | S | Sb | W |
| --- | --- | --- | --- | --- | --- |
| 300 | 41% | 79% | 28% | 61% | 12% |

The bars cover the sampling alone. Incoherent scattering, absorption, scattering by several phonons and the modes' widths are left out, as is which Q and E an instrument can reach. With the force constants interpolated between the supercell's own wave vectors, S35 has imaginary modes down to 0.11i THz, which are left out of any sum that meets them. At q = (1/8, 1/8, 3/8) in the conventional cell's reciprocal axes, interpolation gives 0.11i THz, and a supercell that holds that wave vector gives 0.31 THz. So that mode is an artefact of the interpolation. In S35 41% of the rms force at 300 K isn't harmonic, so its values at that temperature and above are rough. No separate long-range electric term is added to the phonons, so the splitting of longitudinal from transverse optical modes is missing at Γ and rough near it.

## Local structure and the atoms' vibrations of polymorph S35

The phonons here are calculated in the learned interatomic potential that was used for the structure search.

Total scattering and X-ray absorption fine structure see distances between atoms, blurred by vibration. Neighbours tend to move together, so the blur is less than their separate motions would give. For two atoms joined by the unit vector d, the mean square relative displacement is σ² = d·U₁·d + d·U₂·d − 2⟨(d·u₁)(d·u₂)⟩, where U is an atom's own mean square displacement and the last term is summed over all the phonons with their phases.

### Polymorph S35

The phonons are the learned potential's, from a supercell of 252 atoms and a mesh of 14×8×4 wave vectors. Distances are those of its static structure, with no thermal expansion.

#### Near contacts

Each row is a set of contacts that symmetry makes equal, in the first shell of its two elements. Two elements are listed if their shortest distance is within 1.25 times the larger of their nearest-neighbour distances. A shell ends at the widest gap in their distances that begins within 1.35 times the shortest. σ² is in Å². The last column is the share of the two atoms' separate motion at 300 K that their moving together removes.

| Pair | Length (Å) | In the primitive cell | σ² at 20 K | σ² at 100 K | σ² at 200 K | σ² at 300 K | σ² at 450 K | σ² at 600 K | Correlation |
| --- | --- | --- | --- | --- | --- | --- | --- | --- | --- |
| Sb–F | 1.905 | 1 | 0.0017 | 0.0018 | 0.0018 | 0.0020 | 0.0024 | 0.0030 | 97% |
| Sb–F | 1.908 | 1 | 0.0017 | 0.0018 | 0.0018 | 0.0020 | 0.0024 | 0.0030 | 98% |
| Sb–F | 1.911 | 1 | 0.0018 | 0.0018 | 0.0019 | 0.0021 | 0.0026 | 0.0032 | 97% |
| Sb–F | 1.913 | 1 | 0.0018 | 0.0018 | 0.0019 | 0.0021 | 0.0026 | 0.0031 | 98% |
| Sb–F | 1.914 | 1 | 0.0018 | 0.0018 | 0.0019 | 0.0021 | 0.0025 | 0.0031 | 98% |
| Sb–F | 1.950 | 1 | 0.0021 | 0.0022 | 0.0024 | 0.0028 | 0.0036 | 0.0046 | 96% |
| S–S | 2.046 | 1 | 0.0023 | 0.0023 | 0.0024 | 0.0028 | 0.0036 | 0.0045 | 96% |
| S–S | 2.047 | 1 | 0.0023 | 0.0023 | 0.0024 | 0.0028 | 0.0036 | 0.0045 | 95% |
| S–S | 2.069 | 1 | 0.0022 | 0.0023 | 0.0024 | 0.0028 | 0.0036 | 0.0045 | 95% |
| S–S | 2.072 | 1 | 0.0023 | 0.0023 | 0.0025 | 0.0029 | 0.0037 | 0.0046 | 95% |
| S–S | 2.080 | 1 | 0.0022 | 0.0023 | 0.0024 | 0.0028 | 0.0036 | 0.0045 | 97% |
| S–S | 2.085 | 1 | 0.0023 | 0.0023 | 0.0025 | 0.0029 | 0.0037 | 0.0047 | 97% |
| Sb–S | 2.443 | 1 | 0.0021 | 0.0022 | 0.0027 | 0.0034 | 0.0047 | 0.0061 | 94% |
| Sb–S | 2.447 | 1 | 0.0021 | 0.0022 | 0.0027 | 0.0035 | 0.0048 | 0.0062 | 95% |
| Sb–S | 2.449 | 1 | 0.0021 | 0.0022 | 0.0027 | 0.0035 | 0.0048 | 0.0062 | 97% |
| Sb–S | 2.455 | 1 | 0.0021 | 0.0022 | 0.0027 | 0.0035 | 0.0048 | 0.0062 | 95% |
| Sb–S | 2.456 | 1 | 0.0021 | 0.0022 | 0.0027 | 0.0035 | 0.0048 | 0.0062 | 93% |
| Sb–S | 2.460 | 1 | 0.0021 | 0.0022 | 0.0028 | 0.0036 | 0.0050 | 0.0065 | 95% |
| Sb–S | 2.462 | 1 | 0.0021 | 0.0022 | 0.0028 | 0.0035 | 0.0049 | 0.0063 | 92% |
| Sb–S | 2.464 | 1 | 0.0021 | 0.0022 | 0.0026 | 0.0034 | 0.0047 | 0.0060 | 94% |
| Sb–S | 2.470 | 1 | 0.0021 | 0.0022 | 0.0027 | 0.0035 | 0.0048 | 0.0062 | 94% |
| Sb–S | 2.471 | 1 | 0.0021 | 0.0022 | 0.0027 | 0.0035 | 0.0049 | 0.0063 | 95% |
| Sb–S | 2.472 | 1 | 0.0021 | 0.0022 | 0.0027 | 0.0035 | 0.0048 | 0.0062 | 96% |
| Sb–S | 2.475 | 1 | 0.0022 | 0.0023 | 0.0029 | 0.0038 | 0.0052 | 0.0068 | 94% |
| W–S | 2.390 | 1 | 0.0017 | 0.0017 | 0.0020 | 0.0024 | 0.0032 | 0.0041 | 86% |
| W–S | 2.392 | 1 | 0.0017 | 0.0017 | 0.0020 | 0.0024 | 0.0033 | 0.0042 | 85% |
| W–S | 2.393 | 1 | 0.0017 | 0.0017 | 0.0020 | 0.0024 | 0.0033 | 0.0042 | 86% |
| W–S | 2.394 | 1 | 0.0017 | 0.0017 | 0.0020 | 0.0025 | 0.0033 | 0.0042 | 85% |
| W–S | 2.394 | 1 | 0.0017 | 0.0017 | 0.0020 | 0.0024 | 0.0033 | 0.0042 | 86% |
| W–S | 2.394 | 1 | 0.0017 | 0.0017 | 0.0020 | 0.0024 | 0.0033 | 0.0042 | 85% |
| W–S | 2.394 | 1 | 0.0017 | 0.0017 | 0.0020 | 0.0024 | 0.0033 | 0.0042 | 85% |
| W–S | 2.395 | 1 | 0.0017 | 0.0017 | 0.0020 | 0.0025 | 0.0033 | 0.0042 | 85% |
| W–S | 2.395 | 1 | 0.0017 | 0.0017 | 0.0020 | 0.0025 | 0.0033 | 0.0042 | 85% |
| W–S | 2.396 | 1 | 0.0017 | 0.0017 | 0.0020 | 0.0025 | 0.0033 | 0.0042 | 85% |
| W–S | 2.397 | 1 | 0.0017 | 0.0017 | 0.0020 | 0.0025 | 0.0033 | 0.0042 | 85% |
| W–S | 2.397 | 1 | 0.0017 | 0.0017 | 0.0020 | 0.0025 | 0.0033 | 0.0042 | 85% |
| W–S | 2.397 | 1 | 0.0017 | 0.0017 | 0.0020 | 0.0025 | 0.0033 | 0.0042 | 85% |
| W–S | 2.398 | 1 | 0.0017 | 0.0017 | 0.0020 | 0.0025 | 0.0033 | 0.0042 | 85% |
| W–S | 2.398 | 1 | 0.0017 | 0.0017 | 0.0020 | 0.0025 | 0.0033 | 0.0043 | 85% |
| W–S | 2.398 | 1 | 0.0017 | 0.0017 | 0.0020 | 0.0025 | 0.0033 | 0.0042 | 85% |
| W–S | 2.399 | 1 | 0.0017 | 0.0017 | 0.0020 | 0.0025 | 0.0034 | 0.0043 | 85% |
| W–S | 2.399 | 1 | 0.0017 | 0.0017 | 0.0020 | 0.0025 | 0.0033 | 0.0042 | 85% |
| W–S | 2.399 | 1 | 0.0017 | 0.0017 | 0.0020 | 0.0025 | 0.0034 | 0.0043 | 85% |
| W–S | 2.400 | 1 | 0.0017 | 0.0017 | 0.0020 | 0.0025 | 0.0033 | 0.0043 | 85% |
| W–S | 2.400 | 1 | 0.0017 | 0.0017 | 0.0020 | 0.0025 | 0.0034 | 0.0043 | 86% |
| W–S | 2.401 | 1 | 0.0017 | 0.0017 | 0.0020 | 0.0025 | 0.0034 | 0.0043 | 85% |
| W–S | 2.401 | 1 | 0.0017 | 0.0017 | 0.0020 | 0.0025 | 0.0033 | 0.0043 | 85% |
| W–S | 2.401 | 1 | 0.0017 | 0.0017 | 0.0020 | 0.0025 | 0.0034 | 0.0043 | 85% |
| W–S | 2.402 | 1 | 0.0017 | 0.0017 | 0.0020 | 0.0025 | 0.0034 | 0.0043 | 85% |
| W–S | 2.402 | 1 | 0.0017 | 0.0017 | 0.0020 | 0.0025 | 0.0034 | 0.0043 | 85% |
| W–S | 2.402 | 1 | 0.0017 | 0.0017 | 0.0020 | 0.0025 | 0.0034 | 0.0043 | 85% |
| W–S | 2.403 | 1 | 0.0017 | 0.0017 | 0.0020 | 0.0025 | 0.0034 | 0.0043 | 85% |
| W–S | 2.403 | 1 | 0.0017 | 0.0017 | 0.0020 | 0.0025 | 0.0034 | 0.0044 | 85% |
| W–S | 2.403 | 1 | 0.0017 | 0.0017 | 0.0020 | 0.0025 | 0.0034 | 0.0043 | 85% |
| W–S | 2.404 | 1 | 0.0017 | 0.0018 | 0.0020 | 0.0025 | 0.0034 | 0.0044 | 85% |
| W–S | 2.406 | 1 | 0.0017 | 0.0017 | 0.0020 | 0.0025 | 0.0034 | 0.0044 | 85% |
| W–S | 2.406 | 1 | 0.0017 | 0.0018 | 0.0020 | 0.0025 | 0.0034 | 0.0044 | 85% |
| W–S | 2.407 | 1 | 0.0017 | 0.0018 | 0.0021 | 0.0025 | 0.0034 | 0.0044 | 85% |
| W–S | 2.408 | 1 | 0.0017 | 0.0018 | 0.0021 | 0.0026 | 0.0035 | 0.0044 | 85% |
| W–S | 2.409 | 1 | 0.0017 | 0.0018 | 0.0021 | 0.0026 | 0.0035 | 0.0044 | 85% |

Where a shell is narrow, a measurement sees its thermal σ² and the static variance of its lengths added together. By kind, and split at any gap of over 0.2 Å, these are:

| Pair | Contacts in the primitive cell | Mean length (Å) | Static variance (Å²) | Thermal σ² at 20 K (Å²) | At 300 K | Range of lengths (Å) | Range of σ² at 300 K |
| --- | --- | --- | --- | --- | --- | --- | --- |
| Sb–F | 6 | 1.917 | 0.0002 | 0.0018 | 0.0022 | 1.905 to 1.950 | 0.0020 to 0.0028 |
| S–S | 6 | 2.067 | 0.0002 | 0.0023 | 0.0028 | 2.046 to 2.085 | 0.0028 to 0.0029 |
| Sb–S | 12 | 2.460 | 0.0001 | 0.0021 | 0.0035 | 2.443 to 2.475 | 0.0034 to 0.0038 |
| W–S | 36 | 2.399 | 0.0000 | 0.0017 | 0.0025 | 2.390 to 2.409 | 0.0024 to 0.0026 |

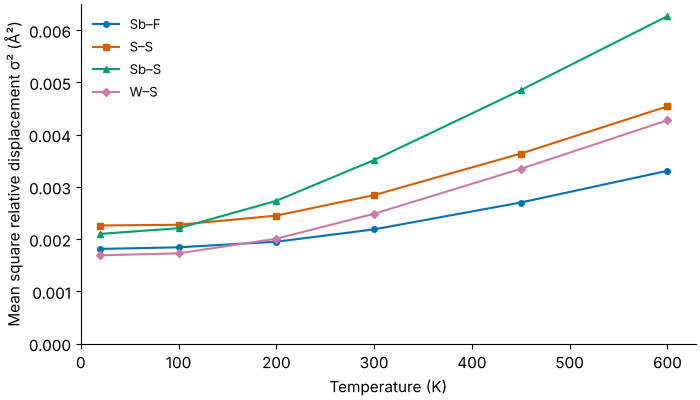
The mean σ² of each kind of near contact in S35. A stiff bond has a small value that rises slowly.

#### Pair distribution

Every pair within 13.5 Å adds a Gaussian of variance σ² at its distance. With ρᵢⱼ(r) the pairs of two elements per Å and per atom, each counted from both of its atoms, ρ the atoms per Å³ and w an element's weight, G(r) = Σ wᵢ·wⱼ·ρᵢⱼ(r)/(⟨w⟩²·r) − 4πr·ρ. Here ρ = 1/22.232. For X-rays w is taken as the atomic number, and for neutrons it is the natural element's scattering length in pymatgen's table. At 300 K, in 1/Å²:

| r (Å) | X-rays | neutrons |
| --- | --- | --- |
| 1.20 | −0.68 | −0.68 |
| 1.30 | −0.73 | −0.73 |
| 1.40 | −0.79 | −0.79 |
| 1.50 | −0.85 | −0.85 |
| 1.60 | −0.90 | −0.90 |
| 1.70 | −0.96 | −0.96 |
| 1.80 | −0.98 | −0.88 |
| 1.90 | −0.39 | 1.37 |
| 2.00 | −0.82 | −0.32 |
| 2.10 | −0.92 | −0.74 |
| 2.20 | −1.22 | −1.19 |
| 2.30 | −0.02 | −0.46 |
| 2.40 | 8.06 | 4.87 |
| 2.50 | 0.95 | 0.86 |
| 2.60 | −1.28 | −0.52 |
| 2.70 | −1.41 | −0.32 |
| 2.80 | −1.46 | −0.50 |
| 2.90 | −1.49 | −0.80 |
| 3.00 | −0.56 | −0.40 |
| 3.10 | 10.11 | 3.00 |
| 3.20 | 6.40 | 2.10 |
| 3.30 | −0.86 | −0.25 |
| 3.40 | −1.16 | −0.49 |
| 3.50 | −1.21 | −0.59 |
| 3.60 | −1.20 | −0.66 |
| 3.70 | −1.11 | −0.68 |
| 3.80 | −0.77 | −0.54 |
| 3.90 | 1.33 | 0.68 |
| 4.00 | 1.19 | 0.57 |
| 4.10 | −1.04 | −0.78 |
| 4.20 | −1.47 | −1.01 |
| 4.30 | −1.52 | −0.89 |
| 4.40 | −1.09 | −0.07 |
| 4.50 | −1.08 | −0.09 |
| 4.60 | −1.35 | −0.67 |
| 4.70 | −1.28 | −0.69 |
| 4.80 | −1.21 | −0.65 |
| 4.90 | −0.36 | −0.13 |
| 5.00 | 3.42 | 2.21 |
| 5.10 | 2.93 | 2.01 |
| 5.20 | −0.43 | 0.08 |
| 5.30 | 0.00 | 0.22 |
| 5.40 | 5.14 | 1.69 |
| 5.50 | 3.25 | 1.08 |
| 5.60 | −0.67 | −0.28 |
| 5.70 | −1.11 | −0.63 |
| 5.80 | −1.24 | −0.81 |
| 5.90 | −1.37 | −0.97 |
| 6.00 | −1.49 | −1.08 |
| 6.10 | −1.34 | −0.97 |
| 6.20 | 1.78 | 0.30 |
| 6.30 | 3.91 | 1.11 |
| 6.40 | −0.53 | −0.44 |
| 6.50 | −1.46 | −0.86 |
| 6.60 | −0.07 | −0.02 |
| 6.70 | 2.21 | 1.38 |
| 6.80 | 0.92 | 0.60 |
| 6.90 | −0.82 | −0.36 |
| 7.00 | −0.91 | −0.24 |
| 7.10 | −1.06 | −0.49 |
| 7.20 | −1.30 | −0.85 |
| 7.30 | −0.88 | −0.66 |
| 7.40 | 0.04 | −0.13 |
| 7.50 | −0.59 | −0.52 |
| 7.60 | −1.32 | −0.94 |
| 7.70 | −1.36 | −0.94 |
| 7.80 | −1.33 | −0.89 |
| 7.90 | −0.82 | −0.56 |
| 8.00 | 0.98 | 0.56 |

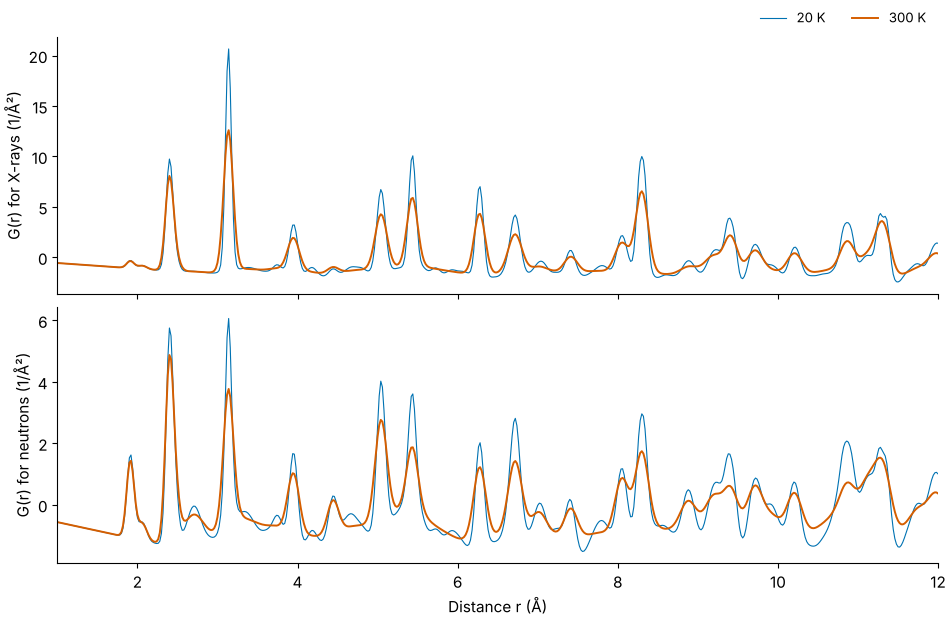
The reduced pair distribution function of S35 at 20 and 300 K, weighted for X-rays and for neutrons. The peaks' widths come from harmonic vibration alone, with no instrument's blur.

#### Kinetic energies and isotopes

An atom's kinetic energy K is half of its share of every mode's energy, and its mean force constant is its mass times its mean square angular frequency. K exceeds the classical 3kT/2 by an amount that, when hot, goes as the force constant over the mass, so among one element's sites the stiffest draws the heavy isotopes most. Modes too soft to count elsewhere are given their classical energy here. For a nominal isotope one unit heavier than the element's mean mass m, whether or not it has one, ln β = (K/kT − 3/2)/(m + 1), to first order in the mass. For the first site below at 300 K that is (46.469/25.852 − 1.5)/(19.00 + 1) = 14.88×10⁻³. Between two phases at equilibrium the difference of their 1000 ln β is the vibrational part of the fractionation, per thousand. In the heaviest elements the nucleus's size matters more.

| Element | Atoms | Nearest neighbour (Å) | K at 20 K (meV) | K at 300 K | K at 600 K | Force constant (N/m) | 1000 ln β at 300 K | At 600 K |
| --- | --- | --- | --- | --- | --- | --- | --- | --- |
| F | 1 | 1.913 | 24.825 | 46.469 | 81.687 | 128 | 14.88 | 4.00 |
| F | 1 | 1.911 | 24.885 | 46.742 | 81.850 | 133 | 15.41 | 4.15 |
| F | 1 | 1.908 | 25.810 | 46.981 | 81.973 | 137 | 15.87 | 4.27 |
| F | 1 | 1.905 | 25.480 | 46.802 | 81.880 | 134 | 15.52 | 4.18 |
| F | 1 | 1.914 | 24.885 | 46.646 | 81.793 | 131 | 15.22 | 4.10 |
| F | 1 | 1.950 | 24.230 | 45.602 | 81.167 | 111 | 13.20 | 3.49 |
| S | 1 | 2.080 | 21.539 | 44.103 | 80.331 | 143 | 6.23 | 1.62 |
| S | 1 | 2.443 | 20.347 | 43.260 | 79.862 | 118 | 5.24 | 1.35 |
| S | 1 | 2.046 | 22.777 | 44.916 | 80.781 | 167 | 7.18 | 1.89 |
| S | 1 | 2.047 | 22.608 | 44.867 | 80.753 | 165 | 7.12 | 1.87 |
| S | 1 | 2.462 | 20.889 | 43.256 | 79.855 | 118 | 5.24 | 1.34 |
| S | 1 | 2.447 | 20.585 | 43.313 | 79.890 | 120 | 5.31 | 1.37 |
| S | 1 | 2.072 | 22.259 | 44.247 | 80.401 | 147 | 6.40 | 1.66 |
| S | 1 | 2.085 | 21.176 | 43.980 | 80.264 | 140 | 6.09 | 1.58 |
| S | 1 | 2.395 | 31.980 | 47.586 | 82.128 | 235 | 10.31 | 2.67 |
| S | 1 | 2.401 | 31.669 | 47.425 | 82.042 | 231 | 10.12 | 2.62 |
| S | 1 | 2.393 | 31.921 | 47.556 | 82.112 | 235 | 10.27 | 2.67 |
| S | 1 | 2.394 | 32.007 | 47.601 | 82.136 | 236 | 10.32 | 2.68 |
| S | 1 | 2.390 | 32.298 | 47.756 | 82.220 | 240 | 10.50 | 2.73 |
| S | 1 | 2.397 | 31.931 | 47.561 | 82.115 | 235 | 10.28 | 2.67 |
| S | 1 | 2.069 | 22.222 | 44.268 | 80.414 | 147 | 6.42 | 1.67 |
| S | 1 | 2.047 | 22.382 | 44.956 | 80.808 | 168 | 7.23 | 1.90 |
| S | 1 | 2.455 | 22.315 | 43.719 | 80.096 | 130 | 5.78 | 1.49 |
| S | 1 | 2.046 | 22.505 | 44.970 | 80.813 | 169 | 7.24 | 1.91 |
| S | 1 | 2.392 | 31.929 | 47.561 | 82.115 | 235 | 10.28 | 2.67 |
| S | 1 | 2.397 | 31.897 | 47.544 | 82.106 | 234 | 10.26 | 2.66 |
| S | 1 | 2.394 | 32.178 | 47.691 | 82.185 | 238 | 10.43 | 2.71 |
| S | 1 | 2.398 | 31.790 | 47.489 | 82.076 | 233 | 10.19 | 2.64 |
| S | 1 | 2.394 | 31.945 | 47.568 | 82.119 | 235 | 10.29 | 2.67 |
| S | 1 | 2.394 | 31.896 | 47.542 | 82.105 | 234 | 10.25 | 2.66 |
| Sb | 1 | 1.908 | 13.576 | 42.463 | 79.542 | 394 | 1.16 | 0.31 |
| Sb | 1 | 2.449 | 11.004 | 40.507 | 78.441 | 172 | 0.54 | 0.14 |
| Sb | 1 | 2.460 | 10.843 | 40.451 | 78.412 | 167 | 0.53 | 0.13 |
| Sb | 1 | 2.443 | 11.399 | 40.533 | 78.454 | 175 | 0.55 | 0.14 |
| Sb | 1 | 2.447 | 11.361 | 40.522 | 78.448 | 174 | 0.55 | 0.14 |
| Sb | 1 | 1.905 | 13.913 | 42.335 | 79.462 | 378 | 1.12 | 0.30 |
| W | 1 | 2.394 | 16.940 | 41.930 | 79.177 | 477 | 0.66 | 0.17 |
| W | 1 | 2.394 | 16.906 | 41.920 | 79.171 | 475 | 0.66 | 0.17 |
| W | 1 | 2.390 | 16.964 | 41.937 | 79.180 | 478 | 0.66 | 0.17 |
| W | 1 | 2.393 | 16.865 | 41.908 | 79.165 | 474 | 0.66 | 0.17 |
| W | 1 | 2.394 | 16.941 | 41.932 | 79.178 | 477 | 0.66 | 0.17 |
| W | 1 | 2.392 | 16.959 | 41.939 | 79.181 | 478 | 0.66 | 0.17 |

### Limits

As a test, six supercells were drawn from the harmonic phonons' own distribution of displacements, with zero-point motion. This is the rms force that the harmonic constants miss in them, as a share of the whole, at the first of 100, 300 and 600 K where it passes 40%. A large share need not shift an element's mean frequency much.

| T (K) | All atoms of S35 | F | S | Sb | W |
| --- | --- | --- | --- | --- | --- |
| 300 | 41% | 79% | 28% | 61% | 12% |

The motion is harmonic, so the peaks are symmetric. These values have no error bar of their own. With the force constants interpolated between the supercell's own wave vectors, S35 has imaginary modes down to 0.11i THz, which are left out of any sum that meets them. At q = (1/8, 1/8, 3/8) in the conventional cell's reciprocal axes, interpolation gives 0.11i THz, and a supercell that holds that wave vector gives 0.31 THz. So that mode is an artefact of the interpolation. In S35 41% of the rms force at 300 K isn't harmonic, so its values at that temperature and above are rough. No separate long-range electric term is added to the phonons, so the splitting of longitudinal from transverse optical modes is missing at Γ and rough near it.
